# Simulated properties of Al2ZnW3O13, polymorph F2 (part 2 of 2)

The nominal charges in Al2ZnW3O13 are Al +3, Zn +2, W +6 and O -2. A structure search gave the polymorphs and their orderings their names. “The learned potential” is the interatomic potential of that search. PET-MAD and PET-OMat are open learned potentials, and are named wherever they're used. Our DFT code, like VASP, is a plane-wave DFT code. These logs supplement a report on the compound, whose other calculations supply the inputs that aren't derived here.

F2-1, one ordering of polymorph F2, as relaxed in r²SCAN+rVV10 with no U, in fractional coordinates:
P1; a 7.277, b 7.387, c 9.361, α 81.3, β 81.3, γ 61.0
Al 0.270 0.891 0.014
Al 0.917 0.508 0.511
Al 0.824 0.172 0.017
Al 0.705 0.613 0.013
Zn 0.654 0.256 0.505
Zn 0.184 0.994 0.539
W 0.076 0.290 0.235
W 0.488 0.502 0.770
W 0.580 0.944 0.265
W 0.385 0.469 0.255
W 0.161 0.329 0.782
W 0.972 0.823 0.771
O 0.229 0.698 0.145
O 0.311 0.090 0.881
O 0.768 0.799 0.888
O 0.476 0.676 0.905
O 0.058 0.111 0.122
O 0.766 0.984 0.134
O 0.413 0.340 0.668
O 0.288 0.020 0.348
O 0.552 0.166 0.364
O 0.987 0.616 0.650
O 0.263 0.760 0.676
O 0.138 0.456 0.363
O 0.639 0.399 0.125
O 0.914 0.526 0.134
O 0.505 0.830 0.122
O 0.034 0.955 0.906
O 0.632 0.270 0.884
O 0.909 0.388 0.900
O 0.450 0.553 0.396
O 0.731 0.742 0.395
O 0.864 0.028 0.629
O 0.103 0.251 0.623
O 0.892 0.314 0.402
O 0.687 0.507 0.635
O 0.189 0.537 0.871
O 0.342 0.259 0.152
Al has 6 O at 1.81–2.09 Å; Zn has 3 or 5 O at 1.85–2.17 Å (uncounted ones from 2.26); W has 5 or 6 O at 1.75–2.17 Å, not counting any longer bonds.
By those neighbours, the Al polyhedra share edges with one another and form isolated groups and chains; no two Zn share an anion; the W polyhedra share corners and edges with one another and form isolated groups. All the bonds between cations and anions together form a three-dimensional network.

A calculation below may use another cell or other axes, or relax the structure again.

## Core-level photoemission of Al2ZnW3O13, polymorph F2

A core electron's binding energy is the cost of taking it out, and has two parts. The first is the depth of its level in the ground state, which follows the electrostatic potential at the atom. The second is the energy that the other electrons gain as they screen the hole. The second's change between crystals can outweigh the first's, so both are calculated. What the hole adds to the depth is E(hole) − E(ground) + the level in that supercell + the images' correction, or in a metal less the Fermi level in place of that correction. Softer PAW files move the zero of all levels, so a supercell's level differs from that in the crystal's own cell.

The depths come from the crystal's own cell, in r²SCAN at a cutoff of 500 eV, on the structure that r²SCAN+rVV10 relaxed. They are repeated in LAK, a meta-GGA of another design, for an error bar. A level includes exchange and correlation, and feels the potential over its own shell, so its shifts differ from shell to shell, and from those of the electrostatic potential at the core. The holes are made one at a time in supercells, in the same functional at 450 eV with the atoms held, and with softer PAW files for the atoms that only screen. They are made on sites that are picked to differ in depth and in neighbours, and each other site takes the screening of the one that is most like it in both.

Every energy with a hole holds a constant of that atom's PAW file, so the sums below aren't binding energies, and only their differences between crystals or sites have meaning. Each crystal's energies are counted from its own valence top, or from its Fermi level if it has no gap. A spectrometer counts from the Fermi level, whose place in a gap depends on the sample, so a measurement would shift all of one insulator's lines together, and their spacings are the safer test. Spin–orbit partners, multiplets and satellites aren't calculated.

Ordering of polymorph F2: F2-1, P1, 38 atoms, standing for orderings with 100% of the polymorph's weight at 300 K.

For reference, WO3 and Al2ZnO4 are relaxed in the same way and put through the same calculation. They made up the lowest mixture of competing phases at 0 K in the learned potential of the structure search. DFT may favour another mixture, so a sample that split could hold other phases, with other spectra.

### Al2ZnW3O13, polymorph F2, ordering F2-1

Within 0.02 Å its space group is P1, and its cell of 38 atoms has these vectors in Å, which fix x, y and z: a₁ = (7.2772, -0.0052, -0.0030); a₂ = (3.5904, 6.4553, -0.0008); a₃ = (1.4222, 0.8243, 9.2155). Each atom's number in VASP's tables for this cell (a supercell has its own), its site and its fractional coordinates are:

(This output is printed above, under “Field gradients at the nuclei of Al2ZnW3O13, polymorph F2”.)

(This table is printed above, under “Field gradients at the nuclei of Al2ZnW3O13, polymorph F2”.)

The ground state in r²SCAN, on a 4×4×3 mesh, where the highest filled level is at 3.5364 and the lowest empty one at 6.9884 eV. Its core levels, by atom, are:

```
       N       E                     dE             d eps       ncg     rms          rms(c)
DAV:  10    -0.616036884430E+03   -0.20490E-05   -0.49291E-06  6136   0.226E-02
   1 F= -.61603688E+03 E0= -.61603688E+03  d E =-.689206E-15

the core state eigenenergies are
   1-  1s   -513.4033
   2-  1s   -513.9051
   3-  1s   -513.6274
   4-  1s   -513.5444
   5-  1s   -513.8848
   6-  1s   -513.2526
   7-  1s   -513.6699
   8-  1s   -513.4690
   9-  1s   -513.3752
  10-  1s   -513.2124
  11-  1s   -513.5103
  12-  1s   -513.4183
  13-  1s   -513.2537
  14-  1s   -513.6522
  15-  1s   -513.1156
  16-  1s   -513.3518
  17-  1s   -513.3789
  18-  1s   -513.5984
  19-  1s   -513.5412
  20-  1s   -513.9186
  21-  1s   -514.1091
  22-  1s   -513.8856
  23-  1s   -513.6406
  24-  1s   -514.0258
  25-  1s   -513.7987
  26-  1s   -513.6832
  27-  1s  -1525.1844  2s   -104.5547  2p    -65.5191
  28-  1s  -1525.5201  2s   -104.8149  2p    -65.7810
  29-  1s  -1524.9378  2s   -104.3698  2p    -65.3328
  30-  1s  -1524.9540  2s   -104.3853  2p    -65.3484
  31-  1s  -9578.5009  2s  -1168.5692  2p  -1015.4820  3s   -127.7359  3p    -81.1497
  32-  1s  -9578.8169  2s  -1168.9324  2p  -1015.8429  3s   -128.0187  3p    -81.4285
  33-  1s -69654.0330  2s -12055.5022  2p -10550.4004  3s  -2788.6020  3p  -2341.4646
       3d  -1828.5367  4s   -580.0677  4p   -432.5081  4d   -245.0236  4f    -36.3480
  34-  1s -69654.0591  2s -12055.5304  2p -10550.4287  3s  -2788.6276  3p  -2341.4902
       3d  -1828.5628  4s   -580.0906  4p   -432.5309  4d   -245.0464  4f    -36.3692
  35-  1s -69653.9845  2s -12055.4405  2p -10550.3398  3s  -2788.5243  3p  -2341.3867
       3d  -1828.4608  4s   -579.9573  4p   -432.3940  4d   -244.9050  4f    -36.2181
  36-  1s -69653.6169  2s -12055.0780  2p -10549.9763  3s  -2788.1790  3p  -2341.0416
       3d  -1828.1131  4s   -579.6446  4p   -432.0847  4d   -244.5995  4f    -35.9252
  37-  1s -69654.0799  2s -12055.5453  2p -10550.4437  3s  -2788.6413  3p  -2341.5038
       3d  -1828.5764  4s   -580.0970  4p   -432.5362  4d   -245.0504  4f    -36.3717
  38-  1s -69654.0689  2s -12055.5348  2p -10550.4334  3s  -2788.6270  3p  -2341.4896
       3d  -1828.5628  4s   -580.0776  4p   -432.5164  4d   -245.0301  4f    -36.3489
```

The ground state in LAK, on a 4×4×3 mesh, where the highest filled level is at 3.6789 and the lowest empty one at 7.3044 eV. Its core levels, by atom, are:

```
       N       E                     dE             d eps       ncg     rms          rms(c)
DAV:  11     0.652417848910E+02   -0.33689E-05   -0.10081E-05  6128   0.462E-02
   1 F= 0.65241785E+02 E0= 0.65241785E+02  d E =-.149081E-22

the core state eigenenergies are
   1-  1s   -513.9399
   2-  1s   -514.4464
   3-  1s   -514.1625
   4-  1s   -514.0660
   5-  1s   -514.4141
   6-  1s   -513.7881
   7-  1s   -514.1667
   8-  1s   -513.9576
   9-  1s   -513.8674
  10-  1s   -513.7229
  11-  1s   -514.0028
  12-  1s   -513.9340
  13-  1s   -513.7606
  14-  1s   -514.1781
  15-  1s   -513.6284
  16-  1s   -513.8649
  17-  1s   -513.9057
  18-  1s   -514.0954
  19-  1s   -514.0656
  20-  1s   -514.4724
  21-  1s   -514.6236
  22-  1s   -514.4011
  23-  1s   -514.1448
  24-  1s   -514.5555
  25-  1s   -514.3092
  26-  1s   -514.1901
  27-  1s  -1527.4957  2s   -106.4339  2p    -66.9948
  28-  1s  -1527.8270  2s   -106.6957  2p    -67.2569
  29-  1s  -1527.2463  2s   -106.2432  2p    -66.8036
  30-  1s  -1527.2672  2s   -106.2628  2p    -66.8234
  31-  1s  -9590.1506  2s  -1174.0411  2p  -1021.6700  3s   -130.2632  3p    -83.3093
  32-  1s  -9590.4416  2s  -1174.3802  2p  -1022.0069  3s   -130.5491  3p    -83.5910
  33-  1s -69687.1727  2s -12075.7276  2p -10572.4827  3s  -2797.4678  3p  -2350.8211
       3d  -1839.2117  4s   -584.3490  4p   -436.7627  4d   -249.2543  4f    -39.6491
  34-  1s -69687.2017  2s -12075.7590  2p -10572.5142  3s  -2797.4966  3p  -2350.8498
       3d  -1839.2409  4s   -584.3750  4p   -436.7886  4d   -249.2800  4f    -39.6727
  35-  1s -69687.1199  2s -12075.6601  2p -10572.4164  3s  -2797.3823  3p  -2350.7355
       3d  -1839.1283  4s   -584.2282  4p   -436.6380  4d   -249.1251  4f    -39.5088
  36-  1s -69686.7545  2s -12075.2994  2p -10572.0547  3s  -2797.0397  3p  -2350.3930
       3d  -1838.7831  4s   -583.9193  4p   -436.3325  4d   -248.8235  4f    -39.2209
  37-  1s -69687.2225  2s -12075.7732  2p -10572.5285  3s  -2797.5089  3p  -2350.8622
       3d  -1839.2534  4s   -584.3793  4p   -436.7917  4d   -249.2818  4f    -39.6733
  38-  1s -69687.2087  2s -12075.7601  2p -10572.5157  3s  -2797.4923  3p  -2350.8456
       3d  -1839.2373  4s   -584.3580  4p   -436.7700  4d   -249.2595  4f    -39.6477
```

A level's depth is the highest filled level less its own energy:

| Site | Shell | Depth in r²SCAN (eV) | Depth in LAK (eV) |
| --- | --- | --- | --- |
| O1 | 1s | 516.940 | 517.619 |
| O2 | 1s | 517.441 | 518.125 |
| O3 | 1s | 517.164 | 517.841 |
| O4 | 1s | 517.081 | 517.745 |
| O5 | 1s | 517.421 | 518.093 |
| O6 | 1s | 516.789 | 517.467 |
| O7 | 1s | 517.206 | 517.846 |
| O8 | 1s | 517.005 | 517.636 |
| O9 | 1s | 516.912 | 517.546 |
| O10 | 1s | 516.749 | 517.402 |
| O11 | 1s | 517.047 | 517.682 |
| O12 | 1s | 516.955 | 517.613 |
| O13 | 1s | 516.790 | 517.439 |
| O14 | 1s | 517.189 | 517.857 |
| O15 | 1s | 516.652 | 517.307 |
| O16 | 1s | 516.888 | 517.544 |
| O17 | 1s | 516.915 | 517.585 |
| O18 | 1s | 517.135 | 517.774 |
| O19 | 1s | 517.078 | 517.745 |
| O20 | 1s | 517.455 | 518.151 |
| O21 | 1s | 517.645 | 518.303 |
| O22 | 1s | 517.422 | 518.080 |
| O23 | 1s | 517.177 | 517.824 |
| O24 | 1s | 517.562 | 518.234 |
| O25 | 1s | 517.335 | 517.988 |
| O26 | 1s | 517.220 | 517.869 |
| Al1 | 2p | 69.055 | 70.674 |
| Al2 | 2p | 69.317 | 70.936 |
| Al3 | 2p | 68.869 | 70.483 |
| Al4 | 2p | 68.885 | 70.502 |
| Zn1 | 2p | 1019.018 | 1025.349 |
| Zn2 | 2p | 1019.379 | 1025.686 |
| W1 | 4f | 39.884 | 43.328 |
| W2 | 4f | 39.906 | 43.352 |
| W3 | 4f | 39.755 | 43.188 |
| W4 | 4f | 39.462 | 42.900 |
| W5 | 4f | 39.908 | 43.352 |
| W6 | 4f | 39.885 | 43.327 |

Its holes are made in a supercell of 114 atoms, in which a hole's images lie at least 11.0 Å away. The electron leaves the cell, whose charge a uniform background cancels.

The charge's images are screened by the electrons' permittivity, which r²SCAN gives, for independent particles and at zero frequency, as:

```
  frequency dependent      REAL DIELECTRIC FUNCTION (independent particle, no local field effects) density-density
     E(ev)        X           Y           Z
  ------------------------------------------------
    0.000000    4.782716    4.727348    5.069574
```

Only the diagonal is shown and used.

With it, Ewald's sum for a point charge in this supercell gives 0.391 eV, which the images have taken off the hole's energy and is added back.

A hole in O15's 1s shell, on a 2×2×2 mesh. The settings with the hole are below, and then the last cycles without it and with it.

```
ENCUT = 450
LREAL = Auto
NBANDS = 432
ISMEAR = 0
SIGMA = 0.03
METAGGA = R2SCAN
ICORELEVEL = 2
CLNT = 1
CLN = 1
CLL = 0
CLZ = 1
NELECT = 828.0

       N       E                     dE             d eps       ncg     rms          rms(c)
DAV:   7    -0.180487722919E+04   -0.37480E-03   -0.66278E-03  9375   0.278E-01    0.102E-01
DAV:   8    -0.180487725492E+04   -0.25731E-04   -0.64066E-04  6225   0.763E-02
   1 F= -.18048773E+04 E0= -.18048773E+04  d E =-.831977E-56
the core state eigenenergies are
   1-  1s   -514.2070

       N       E                     dE             d eps       ncg     rms          rms(c)
DAV:  13    -0.193587503959E+04    0.13960E-03   -0.14617E-03  8670   0.132E-01    0.852E-02
DAV:  14    -0.193587501271E+04    0.26873E-04   -0.24100E-04  4650   0.559E-02
   1 F= -.19358750E+04 E0= -.19358750E+04  d E =-.202112E-24
```

VASP's list of core levels for the supercell without the hole has it at -514.2070 eV. So the hole adds (-1935.875) − (-1804.877) + (-514.207) + 0.391 = -644.814 eV to the level's depth.

A hole in O18's 1s shell, on a 2×2×2 mesh. The settings with the hole are below, and then the last cycles without it and with it.

```
ENCUT = 450
LREAL = Auto
NBANDS = 432
ISMEAR = 0
SIGMA = 0.03
METAGGA = R2SCAN
ICORELEVEL = 2
CLNT = 1
CLN = 1
CLL = 0
CLZ = 1
NELECT = 828.0

       N       E                     dE             d eps       ncg     rms          rms(c)
DAV:   7    -0.180487924722E+04   -0.32658E-03   -0.57318E-03  9390   0.275E-01    0.981E-02
DAV:   8    -0.180487928197E+04   -0.34748E-04   -0.65214E-04  6420   0.765E-02
   1 F= -.18048793E+04 E0= -.18048793E+04  d E =-.249901E-53
the core state eigenenergies are
   1-  1s   -514.7014

       N       E                     dE             d eps       ncg     rms          rms(c)
DAV:  14    -0.193561248621E+04    0.23091E-04   -0.11501E-03  8835   0.866E-02    0.801E-02
DAV:  15    -0.193561250626E+04   -0.20047E-04   -0.15840E-04  4320   0.437E-02
   1 F= -.19356125E+04 E0= -.19356125E+04  d E =-.884715E-16
```

VASP's list of core levels for the supercell without the hole has it at -514.7014 eV. So the hole adds (-1935.613) − (-1804.879) + (-514.701) + 0.391 = -645.044 eV to the level's depth.

A hole in O21's 1s shell, on a 2×2×2 mesh. The settings with the hole are below, and then the last cycles without it and with it.

```
ENCUT = 450
LREAL = Auto
NBANDS = 432
ISMEAR = 0
SIGMA = 0.03
METAGGA = R2SCAN
ICORELEVEL = 2
CLNT = 1
CLN = 1
CLL = 0
CLZ = 1
NELECT = 828.0

       N       E                     dE             d eps       ncg     rms          rms(c)
DAV:   7    -0.180488742692E+04   -0.33362E-03   -0.58111E-03  9360   0.261E-01    0.986E-02
DAV:   8    -0.180488745682E+04   -0.29895E-04   -0.60169E-04  6255   0.759E-02
   1 F= -.18048875E+04 E0= -.18048875E+04  d E =-.954350E-56
the core state eigenenergies are
   1-  1s   -515.2083

       N       E                     dE             d eps       ncg     rms          rms(c)
DAV:  14    -0.193539197030E+04   -0.35645E-03   -0.21388E-03  9510   0.163E-01    0.832E-02
DAV:  15    -0.193539191472E+04    0.55582E-04   -0.52961E-04  6300   0.981E-02
   1 F= -.19353919E+04 E0= -.19353919E+04  d E =-.605825E-30
```

VASP's list of core levels for the supercell without the hole has it at -515.2083 eV. So the hole adds (-1935.392) − (-1804.887) + (-515.208) + 0.391 = -645.322 eV to the level's depth.

A hole in O25's 1s shell, on a 2×2×2 mesh. The settings with the hole are below, and then the last cycles without it and with it.

```
ENCUT = 450
LREAL = Auto
NBANDS = 432
ISMEAR = 0
SIGMA = 0.03
METAGGA = R2SCAN
ICORELEVEL = 2
CLNT = 1
CLN = 1
CLL = 0
CLZ = 1
NELECT = 828.0

       N       E                     dE             d eps       ncg     rms          rms(c)
DAV:   7    -0.180489045604E+04   -0.33448E-03   -0.60556E-03  9360   0.275E-01    0.999E-02
DAV:   8    -0.180489049005E+04   -0.34012E-04   -0.64062E-04  6270   0.776E-02
   1 F= -.18048905E+04 E0= -.18048905E+04  d E =-.477168E-54
the core state eigenenergies are
   1-  1s   -514.9173

       N       E                     dE             d eps       ncg     rms          rms(c)
DAV:  14    -0.193559069207E+04    0.23899E-03   -0.11460E-03  6630   0.128E-01    0.794E-02
DAV:  15    -0.193559074075E+04   -0.48681E-04   -0.94644E-04  8385   0.893E-02
   1 F= -.19355907E+04 E0= -.19355907E+04  d E =-.172121E-13
```

VASP's list of core levels for the supercell without the hole has it at -514.9173 eV. So the hole adds (-1935.591) − (-1804.890) + (-514.917) + 0.391 = -645.227 eV to the level's depth.

A hole in Al1's 2p shell, on a 2×2×2 mesh. The settings with the hole are below, and then the last cycles without it and with it.

```
ENCUT = 450
LREAL = Auto
NBANDS = 432
ISMEAR = 0
SIGMA = 0.03
METAGGA = R2SCAN
ICORELEVEL = 2
CLNT = 2
CLN = 2
CLL = 1
CLZ = 1
NELECT = 828.0

       N       E                     dE             d eps       ncg     rms          rms(c)
DAV:   8    -0.180486992757E+04   -0.45248E-04   -0.18469E-03  7984   0.963E-02    0.940E-02
DAV:   9    -0.180486992827E+04   -0.69966E-06   -0.69917E-04  5976   0.134E-01
   1 F= -.18048699E+04 E0= -.18048699E+04  d E =-.670808E-28
the core state eigenenergies are
  79-  1s  -1526.1543  2s   -105.5255  2p    -66.4898

       N       E                     dE             d eps       ncg     rms          rms(c)
DAV:  14    -0.181029456715E+04    0.37285E-03   -0.18378E-03  7768   0.942E-02    0.119E-01
DAV:  15    -0.181029445824E+04    0.10892E-03   -0.69525E-04  6720   0.754E-02
   1 F= -.18102945E+04 E0= -.18102945E+04  d E =-.911844E-16
```

VASP's list of core levels for the supercell without the hole has it at -66.4898 eV. So the hole adds (-1810.294) − (-1804.870) + (-66.490) + 0.391 = -71.524 eV to the level's depth.

A hole in Al2's 2p shell, on a 2×2×2 mesh. The settings with the hole are below, and then the last cycles without it and with it.

```
ENCUT = 450
LREAL = Auto
NBANDS = 432
ISMEAR = 0
SIGMA = 0.03
METAGGA = R2SCAN
ICORELEVEL = 2
CLNT = 2
CLN = 2
CLL = 1
CLZ = 1
NELECT = 828.0

       N       E                     dE             d eps       ncg     rms          rms(c)
DAV:   8    -0.180486865471E+04   -0.39117E-04   -0.18343E-03  7968   0.964E-02    0.940E-02
DAV:   9    -0.180486865881E+04   -0.41047E-05   -0.71713E-04  6056   0.137E-01
   1 F= -.18048687E+04 E0= -.18048687E+04  d E =-.323095E-31
the core state eigenenergies are
  79-  1s  -1526.4892  2s   -105.7857  2p    -66.7518

       N       E                     dE             d eps       ncg     rms          rms(c)
DAV:  15    -0.181000838658E+04    0.24613E-04   -0.44375E-03  8616   0.149E-01    0.869E-02
DAV:  16    -0.181000840838E+04   -0.21804E-04   -0.60483E-04  6232   0.532E-02
   1 F= -.18100084E+04 E0= -.18100084E+04  d E =-.166932E-18
```

VASP's list of core levels for the supercell without the hole has it at -66.7518 eV. So the hole adds (-1810.008) − (-1804.869) + (-66.752) + 0.391 = -71.501 eV to the level's depth.

A hole in Al3's 2p shell, on a 2×2×2 mesh. The settings with the hole are below, and then the last cycles without it and with it.

```
ENCUT = 450
LREAL = Auto
NBANDS = 432
ISMEAR = 0
SIGMA = 0.03
METAGGA = R2SCAN
ICORELEVEL = 2
CLNT = 2
CLN = 2
CLL = 1
CLZ = 1
NELECT = 828.0

       N       E                     dE             d eps       ncg     rms          rms(c)
DAV:   8    -0.180487173200E+04   -0.44430E-04   -0.18953E-03  7976   0.971E-02    0.963E-02
DAV:   9    -0.180487172506E+04    0.69397E-05   -0.72613E-04  6072   0.135E-01
   1 F= -.18048717E+04 E0= -.18048717E+04  d E =-.208373E-27
the core state eigenenergies are
  79-  1s  -1525.9092  2s   -105.3423  2p    -66.3053

       N       E                     dE             d eps       ncg     rms          rms(c)
DAV:  14    -0.181050579241E+04    0.31862E-03   -0.15528E-03  7904   0.110E-01    0.801E-02
DAV:  15    -0.181050586030E+04   -0.67891E-04   -0.55079E-04  5848   0.593E-02
   1 F= -.18105059E+04 E0= -.18105059E+04  d E =-.766167E-15
```

VASP's list of core levels for the supercell without the hole has it at -66.3053 eV. So the hole adds (-1810.506) − (-1804.872) + (-66.305) + 0.391 = -71.549 eV to the level's depth.

A hole in Zn1's 2p shell, on a 2×2×2 mesh. The settings with the hole are below, and then the last cycles without it and with it.

```
ENCUT = 450
LREAL = Auto
NBANDS = 432
ISMEAR = 0
SIGMA = 0.03
METAGGA = R2SCAN
ICORELEVEL = 2
CLNT = 3
CLN = 2
CLL = 1
CLZ = 1
NELECT = 828.0

       N       E                     dE             d eps       ncg     rms          rms(c)
DAV:   8    -0.180491546976E+04   -0.68386E-04   -0.11575E-03  7104   0.103E-01    0.856E-02
DAV:   9    -0.180491556281E+04   -0.93048E-04   -0.10536E-03  7784   0.138E-01
   1 F= -.18049156E+04 E0= -.18049156E+04  d E =-.865003E-41
the core state eigenenergies are
  91-  1s  -9579.4597  2s  -1169.5213  2p  -1016.4359  3s   -128.6540  3p    -82.0671

       N       E                     dE             d eps       ncg     rms          rms(c)
DAV:  13    -0.212194873043E+04   -0.24726E-03   -0.26036E-03 11232   0.174E-01    0.790E-02
DAV:  14    -0.212194871860E+04    0.11830E-04   -0.23814E-04  4208   0.617E-02
   1 F= -.21219487E+04 E0= -.21219487E+04  d E =-.589201E-11
```

VASP's list of core levels for the supercell without the hole has it at -1016.4359 eV. So the hole adds (-2121.949) − (-1804.916) + (-1016.436) + 0.391 = -1333.078 eV to the level's depth.

A hole in Zn2's 2p shell, on a 2×2×2 mesh. The settings with the hole are below, and then the last cycles without it and with it.

```
ENCUT = 450
LREAL = Auto
NBANDS = 432
ISMEAR = 0
SIGMA = 0.03
METAGGA = R2SCAN
ICORELEVEL = 2
CLNT = 3
CLN = 2
CLL = 1
CLZ = 1
NELECT = 828.0

       N       E                     dE             d eps       ncg     rms          rms(c)
DAV:   7    -0.180491696711E+04   -0.39190E-03   -0.73688E-03 10920   0.336E-01    0.116E-01
DAV:   8    -0.180491701558E+04   -0.48465E-04   -0.82796E-04  6624   0.924E-02
   1 F= -.18049170E+04 E0= -.18049170E+04  d E =-.826705E-38
the core state eigenenergies are
  91-  1s  -9579.7872  2s  -1169.8962  2p  -1016.8084  3s   -128.9481  3p    -82.3571

       N       E                     dE             d eps       ncg     rms          rms(c)
DAV:  14    -0.212163008726E+04   -0.61050E-04   -0.19740E-03 10176   0.167E-01    0.846E-02
DAV:  15    -0.212163003709E+04    0.50164E-04   -0.50374E-04  5864   0.116E-01
   1 F= -.21216300E+04 E0= -.21216300E+04  d E =-.403610E-14
```

VASP's list of core levels for the supercell without the hole has it at -1016.8084 eV. So the hole adds (-2121.630) − (-1804.917) + (-1016.808) + 0.391 = -1333.131 eV to the level's depth.

A hole in W3's 4f shell, on a 2×2×2 mesh. The settings with the hole are below, and then the last cycles without it and with it.

```
ENCUT = 450
LREAL = Auto
NBANDS = 432
ISMEAR = 0
SIGMA = 0.03
METAGGA = R2SCAN
ICORELEVEL = 2
CLNT = 4
CLN = 4
CLL = 3
CLZ = 1
NELECT = 828.0

       N       E                     dE             d eps       ncg     rms          rms(c)
DAV:   9    -0.180724404308E+04    0.12678E-03   -0.13237E-03  8360   0.919E-02    0.385E-02
DAV:  10    -0.180724406556E+04   -0.22482E-04   -0.27234E-04  4712   0.411E-02
   1 F= -.18072441E+04 E0= -.18072441E+04  d E =-.395629E-29
the core state eigenenergies are
  97-  1s -69654.9668  2s -12056.4185  2p -10551.3182  3s  -2789.4970  3p  -2342.3594
       3d  -1829.4341  4s   -580.9222  4p   -433.3581  4d   -245.8681  4f    -37.1781

       N       E                     dE             d eps       ncg     rms          rms(c)
DAV:  12    -0.202701299139E+04    0.89869E-04   -0.12556E-03  8232   0.192E-01    0.100E+00
DAV:  13    -0.202701288960E+04    0.10180E-03   -0.98598E-04  7528   0.197E-01
   1 F= -.20270129E+04 E0= -.20270129E+04  d E =-.673052E-14
```

VASP's list of core levels for the supercell without the hole has it at -37.1781 eV. So the hole adds (-2027.013) − (-1807.244) + (-37.178) + 0.391 = -256.556 eV to the level's depth.

A hole in W4's 4f shell, on a 2×2×2 mesh. The settings with the hole are below, and then the last cycles without it and with it.

```
ENCUT = 450
LREAL = Auto
NBANDS = 432
ISMEAR = 0
SIGMA = 0.03
METAGGA = R2SCAN
ICORELEVEL = 2
CLNT = 4
CLN = 4
CLL = 3
CLZ = 1
NELECT = 828.0

       N       E                     dE             d eps       ncg     rms          rms(c)
DAV:   9    -0.180724304955E+04    0.86127E-04   -0.16197E-03  8384   0.968E-02    0.388E-02
DAV:  10    -0.180724306866E+04   -0.19113E-04   -0.23850E-04  4624   0.304E-02
   1 F= -.18072431E+04 E0= -.18072431E+04  d E =-.293751E-22
the core state eigenenergies are
  97-  1s -69654.6011  2s -12056.0578  2p -10550.9565  3s  -2789.1536  3p  -2342.0162
       3d  -1829.0882  4s   -580.6115  4p   -433.0508  4d   -245.5646  4f    -36.8873

       N       E                     dE             d eps       ncg     rms          rms(c)
DAV:  16    -0.202726153529E+04    0.25245E-03   -0.20257E-03  6240   0.911E-02    0.143E-01
DAV:  17    -0.202726151009E+04    0.25198E-04   -0.10702E-04  4224   0.249E-02
   1 F= -.20272615E+04 E0= -.20272615E+04  d E =-.396820E-11
```

VASP's list of core levels for the supercell without the hole has it at -36.8873 eV. So the hole adds (-2027.262) − (-1807.243) + (-36.887) + 0.391 = -256.515 eV to the level's depth.

A hole in W5's 4f shell, on a 2×2×2 mesh. The settings with the hole are below, and then the last cycles without it and with it.

```
ENCUT = 450
LREAL = Auto
NBANDS = 432
ISMEAR = 0
SIGMA = 0.03
METAGGA = R2SCAN
ICORELEVEL = 2
CLNT = 4
CLN = 4
CLL = 3
CLZ = 1
NELECT = 828.0

       N       E                     dE             d eps       ncg     rms          rms(c)
DAV:   9    -0.180724204860E+04    0.89737E-04   -0.13057E-03  8200   0.927E-02    0.441E-02
DAV:  10    -0.180724207743E+04   -0.28828E-04   -0.28018E-04  4760   0.395E-02
   1 F= -.18072421E+04 E0= -.18072421E+04  d E =-.348188E-28
the core state eigenenergies are
  97-  1s -69655.0671  2s -12056.5281  2p -10551.4270  3s  -2789.6189  3p  -2342.4814
       3d  -1829.5546  4s   -581.0669  4p   -433.5053  4d   -246.0184  4f    -37.3366

       N       E                     dE             d eps       ncg     rms          rms(c)
DAV:  13    -0.202695314280E+04    0.17853E-04   -0.20493E-03  8920   0.134E-01    0.619E-01
DAV:  14    -0.202695314605E+04   -0.32464E-05   -0.90445E-04  6424   0.101E-01
   1 F= -.20269531E+04 E0= -.20269531E+04  d E =-.390675E-13
```

VASP's list of core levels for the supercell without the hole has it at -37.3366 eV. So the hole adds (-2026.953) − (-1807.242) + (-37.337) + 0.391 = -256.657 eV to the level's depth.

| Site | Depth (eV) | Hole taken from | What it adds (eV) | Sum (eV) |
| --- | --- | --- | --- | --- |
| O1 | 516.940 | O18 | -645.044 | -128.104 |
| O2 | 517.441 | O18 | -645.044 | -127.603 |
| O3 | 517.164 | O18 | -645.044 | -127.880 |
| O4 | 517.081 | O18 | -645.044 | -127.963 |
| O5 | 517.421 | O18 | -645.044 | -127.623 |
| O6 | 516.789 | O15 | -644.814 | -128.025 |
| O7 | 517.206 | O25 | -645.227 | -128.021 |
| O8 | 517.005 | O25 | -645.227 | -128.222 |
| O9 | 516.912 | O25 | -645.227 | -128.315 |
| O10 | 516.749 | O15 | -644.814 | -128.065 |
| O11 | 517.047 | O25 | -645.227 | -128.180 |
| O12 | 516.955 | O18 | -645.044 | -128.089 |
| O13 | 516.790 | O15 | -644.814 | -128.024 |
| O14 | 517.189 | O18 | -645.044 | -127.855 |
| O15 | 516.652 | O15 | -644.814 | -128.162 |
| O16 | 516.888 | O15 | -644.814 | -127.926 |
| O17 | 516.915 | O18 | -645.044 | -128.129 |
| O18 | 517.135 | O18 | -645.044 | -127.909 |
| O19 | 517.078 | O21 | -645.322 | -128.245 |
| O20 | 517.455 | O18 | -645.044 | -127.589 |
| O21 | 517.645 | O21 | -645.322 | -127.677 |
| O22 | 517.422 | O21 | -645.322 | -127.900 |
| O23 | 517.177 | O18 | -645.044 | -127.867 |
| O24 | 517.562 | O21 | -645.322 | -127.760 |
| O25 | 517.335 | O25 | -645.227 | -127.892 |
| O26 | 517.220 | O25 | -645.227 | -128.007 |
| Al1 | 69.055 | Al1 | -71.524 | -2.468 |
| Al2 | 69.317 | Al2 | -71.501 | -2.184 |
| Al3 | 68.869 | Al3 | -71.549 | -2.680 |
| Al4 | 68.885 | Al3 | -71.549 | -2.664 |
| Zn1 | 1019.018 | Zn1 | -1333.078 | -314.060 |
| Zn2 | 1019.379 | Zn2 | -1333.131 | -313.752 |
| W1 | 39.884 | W5 | -256.657 | -216.773 |
| W2 | 39.906 | W5 | -256.657 | -216.751 |
| W3 | 39.755 | W3 | -256.556 | -216.802 |
| W4 | 39.462 | W4 | -256.515 | -217.054 |
| W5 | 39.908 | W5 | -256.657 | -216.749 |
| W6 | 39.885 | W5 | -256.657 | -216.772 |

### WO3, a competing phase

Within 0.02 Å its space group is P-1, and its cell of 32 atoms has these vectors in Å, which fix x, y and z: a₁ = (7.3030, -0.0091, -0.0058); a₂ = (0.2105, 7.3732, -0.0044); a₃ = (0.2127, 0.2223, 7.6128). Each atom's number in VASP's tables for this cell (a supercell has its own), its site and its fractional coordinates are:

(This output is printed above, under “Field gradients at the nuclei of Al2ZnW3O13, polymorph F2”.)

(This table is printed above, under “Field gradients at the nuclei of Al2ZnW3O13, polymorph F2”.)

The ground state in r²SCAN, on a 3×3×3 mesh, where the highest filled level is at 2.5275 and the lowest empty one at 4.7398 eV. Its core levels, by atom, are:

```
       N       E                     dE             d eps       ncg     rms          rms(c)
DAV:   9    -0.646293030752E+03   -0.58804E-05   -0.41871E-06  2888   0.115E-02
   1 F= -.64629303E+03 E0= -.64629303E+03  d E =-.291776E-48

the core state eigenenergies are
   1-  1s   -514.7402
   2-  1s   -514.7402
   3-  1s   -514.7624
   4-  1s   -514.7624
   5-  1s   -514.8132
   6-  1s   -514.8132
   7-  1s   -514.7885
   8-  1s   -514.7885
   9-  1s   -514.5634
  10-  1s   -514.5634
  11-  1s   -514.6219
  12-  1s   -514.6219
  13-  1s   -514.6426
  14-  1s   -514.6426
  15-  1s   -514.5861
  16-  1s   -514.5861
  17-  1s   -514.6682
  18-  1s   -514.6682
  19-  1s   -514.6768
  20-  1s   -514.6768
  21-  1s   -514.5830
  22-  1s   -514.5830
  23-  1s   -514.5812
  24-  1s   -514.5812
  25-  1s -69654.9620  2s -12056.4291  2p -10551.3279  3s  -2789.5184  3p  -2342.3810
       3d  -1829.4546  4s   -580.9682  4p   -433.4072  4d   -245.9210  4f    -37.2389
  26-  1s -69654.9620  2s -12056.4291  2p -10551.3279  3s  -2789.5184  3p  -2342.3810
       3d  -1829.4546  4s   -580.9682  4p   -433.4072  4d   -245.9210  4f    -37.2389
  27-  1s -69654.9203  2s -12056.3867  2p -10551.2855  3s  -2789.4763  3p  -2342.3389
       3d  -1829.4124  4s   -580.9268  4p   -433.3658  4d   -245.8797  4f    -37.1979
  28-  1s -69654.9203  2s -12056.3867  2p -10551.2855  3s  -2789.4763  3p  -2342.3389
       3d  -1829.4124  4s   -580.9268  4p   -433.3658  4d   -245.8797  4f    -37.1979
  29-  1s -69654.9497  2s -12056.4159  2p -10551.3147  3s  -2789.5060  3p  -2342.3686
       3d  -1829.4421  4s   -580.9573  4p   -433.3963  4d   -245.9103  4f    -37.2289
  30-  1s -69654.9497  2s -12056.4159  2p -10551.3147  3s  -2789.5060  3p  -2342.3686
       3d  -1829.4421  4s   -580.9573  4p   -433.3963  4d   -245.9103  4f    -37.2289
  31-  1s -69654.9080  2s -12056.3733  2p -10551.2721  3s  -2789.4637  3p  -2342.3263
       3d  -1829.3996  4s   -580.9154  4p   -433.3545  4d   -245.8684  4f    -37.1873
  32-  1s -69654.9080  2s -12056.3733  2p -10551.2721  3s  -2789.4637  3p  -2342.3263
       3d  -1829.3996  4s   -580.9154  4p   -433.3545  4d   -245.8684  4f    -37.1873
```

The ground state in LAK, on a 3×3×3 mesh, where the highest filled level is at 2.6641 and the lowest empty one at 5.0917 eV. Its core levels, by atom, are:

```
       N       E                     dE             d eps       ncg     rms          rms(c)
DAV:   9     0.164786567735E+03   -0.56901E-05   -0.34381E-06  2808   0.148E-02
   1 F= 0.16478657E+03 E0= 0.16478657E+03  d E =-.618572E-21

the core state eigenenergies are
   1-  1s   -515.2658
   2-  1s   -515.2658
   3-  1s   -515.2879
   4-  1s   -515.2879
   5-  1s   -515.3397
   6-  1s   -515.3397
   7-  1s   -515.3174
   8-  1s   -515.3174
   9-  1s   -515.0760
  10-  1s   -515.0760
  11-  1s   -515.1311
  12-  1s   -515.1311
  13-  1s   -515.1501
  14-  1s   -515.1501
  15-  1s   -515.0933
  16-  1s   -515.0933
  17-  1s   -515.1804
  18-  1s   -515.1804
  19-  1s   -515.1903
  20-  1s   -515.1903
  21-  1s   -515.0971
  22-  1s   -515.0971
  23-  1s   -515.0934
  24-  1s   -515.0934
  25-  1s -69688.1169  2s -12076.6696  2p -10573.4254  3s  -2798.3979  3p  -2351.7512
       3d  -1840.1435  4s   -585.2614  4p   -437.6735  4d   -250.1632  4f    -40.5504
  26-  1s -69688.1169  2s -12076.6696  2p -10573.4254  3s  -2798.3979  3p  -2351.7512
       3d  -1840.1435  4s   -585.2614  4p   -437.6735  4d   -250.1632  4f    -40.5504
  27-  1s -69688.0747  2s -12076.6267  2p -10573.3825  3s  -2798.3553  3p  -2351.7085
       3d  -1840.1007  4s   -585.2195  4p   -437.6316  4d   -250.1214  4f    -40.5092
  28-  1s -69688.0747  2s -12076.6267  2p -10573.3825  3s  -2798.3553  3p  -2351.7085
       3d  -1840.1007  4s   -585.2195  4p   -437.6316  4d   -250.1214  4f    -40.5092
  29-  1s -69688.1030  2s -12076.6547  2p -10573.4105  3s  -2798.3837  3p  -2351.7369
       3d  -1840.1291  4s   -585.2484  4p   -437.6606  4d   -250.1504  4f    -40.5386
  30-  1s -69688.1030  2s -12076.6547  2p -10573.4105  3s  -2798.3837  3p  -2351.7369
       3d  -1840.1291  4s   -585.2484  4p   -437.6606  4d   -250.1504  4f    -40.5386
  31-  1s -69688.0608  2s -12076.6114  2p -10573.3672  3s  -2798.3407  3p  -2351.6939
       3d  -1840.0859  4s   -585.2058  4p   -437.6180  4d   -250.1078  4f    -40.4966
  32-  1s -69688.0608  2s -12076.6114  2p -10573.3672  3s  -2798.3407  3p  -2351.6939
       3d  -1840.0859  4s   -585.2058  4p   -437.6180  4d   -250.1078  4f    -40.4966
```

A level's depth is the highest filled level less its own energy:

| Site | Shell | Depth in r²SCAN (eV) | Depth in LAK (eV) |
| --- | --- | --- | --- |
| O1 | 1s | 517.268 | 517.930 |
| O2 | 1s | 517.290 | 517.952 |
| O3 | 1s | 517.341 | 518.004 |
| O4 | 1s | 517.316 | 517.981 |
| O5 | 1s | 517.091 | 517.740 |
| O6 | 1s | 517.149 | 517.795 |
| O7 | 1s | 517.170 | 517.814 |
| O8 | 1s | 517.114 | 517.757 |
| O9 | 1s | 517.196 | 517.844 |
| O10 | 1s | 517.204 | 517.854 |
| O11 | 1s | 517.111 | 517.761 |
| O12 | 1s | 517.109 | 517.757 |
| W1 | 4f | 39.766 | 43.215 |
| W2 | 4f | 39.725 | 43.173 |
| W3 | 4f | 39.756 | 43.203 |
| W4 | 4f | 39.715 | 43.161 |

Its holes are made in a supercell of 64 atoms, in which a hole's images lie at least 10.2 Å away. The electron leaves the cell, whose charge a uniform background cancels.

The charge's images are screened by the electrons' permittivity, which r²SCAN gives, for independent particles and at zero frequency, as:

```
  frequency dependent      REAL DIELECTRIC FUNCTION (independent particle, no local field effects) density-density
     E(ev)        X           Y           Z          XY          YZ          ZX
  --------------------------------------------------------------------------------------------------------------
    0.000000    6.310578    6.190897    5.653702    0.065295    0.077720    0.054948
```

With it, Ewald's sum for a point charge in this supercell gives 0.368 eV, which the images have taken off the hole's energy and is added back.

A hole in O3's 1s shell, on a 2×3×2 mesh. The settings with the hole are below, and then the last cycles without it and with it.

```
ENCUT = 450
LREAL = Auto
NBANDS = 266
ISMEAR = 0
SIGMA = 0.03
METAGGA = R2SCAN
ICORELEVEL = 2
CLNT = 1
CLN = 1
CLL = 0
CLZ = 1
NELECT = 512.0

       N       E                     dE             d eps       ncg     rms          rms(c)
DAV:   7    -0.125421492519E+04   -0.73364E-04   -0.10942E-03  4830   0.952E-02    0.419E-02
DAV:   8    -0.125421498042E+04   -0.55227E-04   -0.58987E-04  4304   0.555E-02
   1 F= -.12542150E+04 E0= -.12542150E+04  d E =-.174000E-15
the core state eigenenergies are
   1-  1s   -515.9725

       N       E                     dE             d eps       ncg     rms          rms(c)
DAV:  13    -0.138416876795E+04   -0.99845E-04   -0.20848E-03  5056   0.114E-01    0.642E-02
DAV:  14    -0.138416872380E+04    0.44144E-04   -0.62977E-04  4736   0.760E-02
   1 F= -.13841687E+04 E0= -.13841687E+04  d E =-.443862E-22
```

VASP's list of core levels for the supercell without the hole has it at -515.9725 eV. So the hole adds (-1384.169) − (-1254.215) + (-515.972) + 0.368 = -645.559 eV to the level's depth.

A hole in O5's 1s shell, on a 2×3×2 mesh. The settings with the hole are below, and then the last cycles without it and with it.

```
ENCUT = 450
LREAL = Auto
NBANDS = 266
ISMEAR = 0
SIGMA = 0.03
METAGGA = R2SCAN
ICORELEVEL = 2
CLNT = 1
CLN = 1
CLL = 0
CLZ = 1
NELECT = 512.0

       N       E                     dE             d eps       ncg     rms          rms(c)
DAV:   7    -0.125420722605E+04   -0.13595E-03   -0.93868E-04  4660   0.915E-02    0.393E-02
DAV:   8    -0.125420726835E+04   -0.42299E-04   -0.38267E-04  3856   0.491E-02
   1 F= -.12542073E+04 E0= -.12542073E+04  d E =-.276372E-14
the core state eigenenergies are
   1-  1s   -515.7215

       N       E                     dE             d eps       ncg     rms          rms(c)
DAV:  12    -0.138432767700E+04    0.33909E-04   -0.64851E-04  4248   0.631E-02    0.147E-01
DAV:  13    -0.138432763150E+04    0.45492E-04   -0.80000E-05  2560   0.355E-02
   1 F= -.13843276E+04 E0= -.13843276E+04  d E =-.670805E-16
```

VASP's list of core levels for the supercell without the hole has it at -515.7215 eV. So the hole adds (-1384.328) − (-1254.207) + (-515.721) + 0.368 = -645.474 eV to the level's depth.

A hole in O9's 1s shell, on a 2×3×2 mesh. The settings with the hole are below, and then the last cycles without it and with it.

```
ENCUT = 450
LREAL = Auto
NBANDS = 266
ISMEAR = 0
SIGMA = 0.03
METAGGA = R2SCAN
ICORELEVEL = 2
CLNT = 1
CLN = 1
CLL = 0
CLZ = 1
NELECT = 512.0

       N       E                     dE             d eps       ncg     rms          rms(c)
DAV:   7    -0.125420905504E+04   -0.14509E-03   -0.99450E-04  4604   0.920E-02    0.404E-02
DAV:   8    -0.125420909831E+04   -0.43274E-04   -0.40335E-04  3880   0.501E-02
   1 F= -.12542091E+04 E0= -.12542091E+04  d E =-.196389E-15
the core state eigenenergies are
   1-  1s   -515.8233

       N       E                     dE             d eps       ncg     rms          rms(c)
DAV:  15    -0.138425893284E+04    0.58497E-04   -0.10002E-03  4760   0.831E-02    0.266E-02
DAV:  16    -0.138425895436E+04   -0.21523E-04   -0.12914E-04  2752   0.272E-02
   1 F= -.13842590E+04 E0= -.13842590E+04  d E =-.409426E-11
```

VASP's list of core levels for the supercell without the hole has it at -515.8233 eV. So the hole adds (-1384.259) − (-1254.209) + (-515.823) + 0.368 = -645.506 eV to the level's depth.

A hole in W2's 4f shell, on a 2×3×2 mesh. The settings with the hole are below, and then the last cycles without it and with it.

```
ENCUT = 450
LREAL = Auto
NBANDS = 266
ISMEAR = 0
SIGMA = 0.03
METAGGA = R2SCAN
ICORELEVEL = 2
CLNT = 2
CLN = 4
CLL = 3
CLZ = 1
NELECT = 512.0

       N       E                     dE             d eps       ncg     rms          rms(c)
DAV:   6    -0.125657486832E+04   -0.60347E-04   -0.35605E-03  5184   0.174E-01    0.260E-01
DAV:   7    -0.125657490100E+04   -0.32677E-04   -0.43602E-04  4248   0.555E-02
   1 F= -.12565749E+04 E0= -.12565749E+04  d E =-.136246E-16
the core state eigenenergies are
  49-  1s -69655.9590  2s -12057.4213  2p -10552.3205  3s  -2790.5055  3p  -2343.3680
       3d  -1830.4422  4s   -581.9479  4p   -434.3861  4d   -246.8989  4f    -38.2138

       N       E                     dE             d eps       ncg     rms          rms(c)
DAV:  18    -0.147546584286E+04    0.38580E-03   -0.32335E-03  4144   0.142E-01    0.233E-01
DAV:  19    -0.147546582046E+04    0.22393E-04   -0.11273E-04  2688   0.264E-02
   1 F= -.14754658E+04 E0= -.14754658E+04  d E =-.818589E-33
```

VASP's list of core levels for the supercell without the hole has it at -38.2138 eV. So the hole adds (-1475.466) − (-1256.575) + (-38.214) + 0.368 = -256.737 eV to the level's depth.

| Site | Depth (eV) | Hole taken from | What it adds (eV) | Sum (eV) |
| --- | --- | --- | --- | --- |
| O1 | 517.268 | O3 | -645.559 | -128.291 |
| O2 | 517.290 | O3 | -645.559 | -128.269 |
| O3 | 517.341 | O3 | -645.559 | -128.218 |
| O4 | 517.316 | O3 | -645.559 | -128.243 |
| O5 | 517.091 | O5 | -645.474 | -128.383 |
| O6 | 517.149 | O9 | -645.506 | -128.356 |
| O7 | 517.170 | O9 | -645.506 | -128.336 |
| O8 | 517.114 | O5 | -645.474 | -128.361 |
| O9 | 517.196 | O9 | -645.506 | -128.310 |
| O10 | 517.204 | O9 | -645.506 | -128.301 |
| O11 | 517.111 | O5 | -645.474 | -128.364 |
| O12 | 517.109 | O5 | -645.474 | -128.366 |
| W1 | 39.766 | W2 | -256.737 | -216.971 |
| W2 | 39.725 | W2 | -256.737 | -217.012 |
| W3 | 39.756 | W2 | -256.737 | -216.981 |
| W4 | 39.715 | W2 | -256.737 | -217.022 |

### Al2ZnO4, a competing phase

Within 0.02 Å its space group is Fd-3m, and its cell of 14 atoms has these vectors in Å, which fix x, y and z: a₁ = (0.0000, 4.0313, 4.0313); a₂ = (4.0313, 0.0000, 4.0313); a₃ = (4.0313, 4.0313, 0.0000). Each atom's number in VASP's tables for this cell (a supercell has its own), its site and its fractional coordinates are:

(This output is printed above, under “Field gradients at the nuclei of Al2ZnW3O13, polymorph F2”.)

(This table is printed above, under “Field gradients at the nuclei of Al2ZnW3O13, polymorph F2”.)

The ground state in r²SCAN, on a 5×5×5 mesh, where the highest filled level is at 4.8258 and the lowest empty one at 9.6390 eV. Its core levels, by atom, are:

```
       N       E                     dE             d eps       ncg     rms          rms(c)
DAV:   9    -0.133539747863E+03   -0.20699E-06   -0.11469E-06  1104   0.710E-03
   1 F= -.13353975E+03 E0= -.13353975E+03  d E =-.352490E-17

the core state eigenenergies are
   1-  1s   -511.8539
   2-  1s   -511.8539
   3-  1s   -511.8539
   4-  1s   -511.8539
   5-  1s   -511.8539
   6-  1s   -511.8539
   7-  1s   -511.8539
   8-  1s   -511.8539
   9-  1s  -1523.3367  2s   -102.8410  2p    -63.8021
  10-  1s  -1523.3367  2s   -102.8410  2p    -63.8021
  11-  1s  -1523.3367  2s   -102.8410  2p    -63.8021
  12-  1s  -1523.3367  2s   -102.8410  2p    -63.8021
  13-  1s  -9576.8579  2s  -1166.9955  2p  -1013.9040  3s   -126.0907  3p    -79.5022
  14-  1s  -9576.8579  2s  -1166.9955  2p  -1013.9040  3s   -126.0907  3p    -79.5022
```

The ground state in LAK, on a 5×5×5 mesh, where the highest filled level is at 4.9807 and the lowest empty one at 10.0391 eV. Its core levels, by atom, are:

```
       N       E                     dE             d eps       ncg     rms          rms(c)
DAV:  10    -0.607223899538E+02   -0.16173E-05   -0.60338E-07  1120   0.217E-02
   1 F= -.60722390E+02 E0= -.60722390E+02  d E =-.143920E-16

the core state eigenenergies are
   1-  1s   -512.3472
   2-  1s   -512.3472
   3-  1s   -512.3472
   4-  1s   -512.3472
   5-  1s   -512.3472
   6-  1s   -512.3472
   7-  1s   -512.3472
   8-  1s   -512.3472
   9-  1s  -1525.6134  2s   -104.6846  2p    -65.2442
  10-  1s  -1525.6134  2s   -104.6846  2p    -65.2442
  11-  1s  -1525.6134  2s   -104.6846  2p    -65.2442
  12-  1s  -1525.6134  2s   -104.6846  2p    -65.2442
  13-  1s  -9588.4328  2s  -1172.3945  2p  -1020.0192  3s   -128.5968  3p    -81.6424
  14-  1s  -9588.4328  2s  -1172.3945  2p  -1020.0192  3s   -128.5968  3p    -81.6424
```

A level's depth is the highest filled level less its own energy:

| Site | Shell | Depth in r²SCAN (eV) | Depth in LAK (eV) |
| --- | --- | --- | --- |
| O1 | 1s | 516.680 | 517.328 |
| Al1 | 2p | 68.628 | 70.225 |
| Zn1 | 2p | 1018.730 | 1025.000 |

Its holes are made in a supercell of 84 atoms, in which a hole's images lie at least 9.9 Å away. The electron leaves the cell, whose charge a uniform background cancels.

The charge's images are screened by the electrons' permittivity, which r²SCAN gives, for independent particles and at zero frequency, as:

```
  frequency dependent      REAL DIELECTRIC FUNCTION (independent particle, no local field effects) density-density
     E(ev)        X           Y           Z          XY          YZ          ZX
  --------------------------------------------------------------------------------------------------------------
    0.000000    3.145752    3.145752    3.145752   -0.000000    0.000000   -0.000000
```

With it, Ewald's sum for a point charge in this supercell gives 0.712 eV, which the images have taken off the hole's energy and is added back.

A hole in O1's 1s shell, on a 2×2×2 mesh. The settings with the hole are below, and then the last cycles without it and with it.

```
ENCUT = 450
LREAL = Auto
NBANDS = 265
ISMEAR = 0
SIGMA = 0.03
METAGGA = R2SCAN
ICORELEVEL = 2
CLNT = 1
CLN = 1
CLL = 0
CLZ = 1
NELECT = 504.0

       N       E                     dE             d eps       ncg     rms          rms(c)
DAV:   6    -0.801212994642E+03    0.10047E-03   -0.25361E-03  6224   0.217E-01    0.404E-02
DAV:   7    -0.801213031498E+03   -0.36857E-04   -0.30759E-04  3320   0.107E-01
   1 F= -.80121303E+03 E0= -.80121303E+03  d E =-.100389E-15
the core state eigenenergies are
   1-  1s   -512.7494

       N       E                     dE             d eps       ncg     rms          rms(c)
DAV:  13    -0.933243223796E+03   -0.69482E-04   -0.14549E-03  4576   0.157E-01    0.724E-02
DAV:  14    -0.933243257128E+03   -0.33333E-04   -0.71269E-05  2720   0.951E-02
   1 F= -.93324326E+03 E0= -.93324326E+03  d E =-.303472E-18
```

VASP's list of core levels for the supercell without the hole has it at -512.7494 eV. So the hole adds (-933.243) − (-801.213) + (-512.749) + 0.712 = -644.067 eV to the level's depth.

A hole in Al1's 2p shell, on a 2×2×2 mesh. The settings with the hole are below, and then the last cycles without it and with it.

```
ENCUT = 450
LREAL = Auto
NBANDS = 265
ISMEAR = 0
SIGMA = 0.03
METAGGA = R2SCAN
ICORELEVEL = 2
CLNT = 2
CLN = 2
CLL = 1
CLZ = 1
NELECT = 504.0

       N       E                     dE             d eps       ncg     rms          rms(c)
DAV:   5    -0.801207462166E+03   -0.92749E-03   -0.22352E-03  3885   0.547E-01    0.811E-02
DAV:   6    -0.801207537734E+03   -0.75567E-04   -0.67397E-04  3496   0.964E-02
   1 F= -.80120754E+03 E0= -.80120754E+03  d E =-.297370E-16
the core state eigenenergies are
  49-  1s  -1524.1545  2s   -103.6587  2p    -64.6198

       N       E                     dE             d eps       ncg     rms          rms(c)
DAV:  17    -0.808470429956E+03   -0.50161E-04   -0.41775E-03  4568   0.651E-01    0.144E-01
DAV:  18    -0.808470422619E+03    0.73368E-05   -0.75056E-04  2960   0.901E-02
   1 F= -.80847042E+03 E0= -.80847042E+03  d E =-.486768E-26
```

VASP's list of core levels for the supercell without the hole has it at -64.6198 eV. So the hole adds (-808.470) − (-801.208) + (-64.620) + 0.712 = -71.170 eV to the level's depth.

A hole in Zn1's 2p shell, on a 2×2×2 mesh. The settings with the hole are below, and then the last cycles without it and with it.

```
ENCUT = 450
LREAL = Auto
NBANDS = 265
ISMEAR = 0
SIGMA = 0.03
METAGGA = R2SCAN
ICORELEVEL = 2
CLNT = 3
CLN = 2
CLL = 1
CLZ = 1
NELECT = 504.0

       N       E                     dE             d eps       ncg     rms          rms(c)
DAV:   9    -0.801249930935E+03   -0.17573E-03   -0.98419E-05  1767   0.588E-02    0.138E-02
DAV:  10    -0.801249925405E+03    0.55296E-05   -0.35635E-05  1736   0.649E-02
   1 F= -.80124993E+03 E0= -.80124993E+03  d E =-.120781E-15
the core state eigenenergies are
  73-  1s  -9577.6150  2s  -1167.7459  2p  -1014.6561  3s   -126.8073  3p    -80.2180

       N       E                     dE             d eps       ncg     rms          rms(c)
DAV:  14    -0.111996533844E+04   -0.26688E-04   -0.92331E-04  3776   0.361E-01    0.660E-02
DAV:  15    -0.111996533654E+04    0.19019E-05   -0.46942E-04  3072   0.114E-01
   1 F= -.11199653E+04 E0= -.11199653E+04  d E =-.463405E-25
```

VASP's list of core levels for the supercell without the hole has it at -1014.6561 eV. So the hole adds (-1119.965) − (-801.250) + (-1014.656) + 0.712 = -1332.659 eV to the level's depth.

| Site | Depth (eV) | Hole taken from | What it adds (eV) | Sum (eV) |
| --- | --- | --- | --- | --- |
| O1 | 516.680 | O1 | -644.067 | -127.388 |
| Al1 | 68.628 | Al1 | -71.170 | -2.542 |
| Zn1 | 1018.730 | Zn1 | -1332.659 | -313.929 |

### Shifts

The mean of O's sums in WO3, weighted by atoms, is -128.316 eV. So O1's line lies at -128.104 − (-128.316) = +0.21 eV from it. The column without the hole is the same difference of the depths alone, and the error bar is how much that changes in LAK.

| Element | Reference | Mean of its sums (eV) |
| --- | --- | --- |
| O | WO3 | -128.316 |
| Al | Al2ZnO4 | -2.542 |
| Zn | Al2ZnO4 | -313.929 |
| W | WO3 | -216.996 |

| Line | Phase | Site | Atoms | Reference | Shift (eV) | That shell's level, without the hole (eV) | Own hole |
| --- | --- | --- | --- | --- | --- | --- | --- |
| O 1s | F2-1 | O1 | 1 | WO3 | +0.21 ± 0.03 | -0.26 | no |
| O 1s | F2-1 | O2 | 1 | WO3 | +0.71 ± 0.03 | +0.25 | no |
| O 1s | F2-1 | O3 | 1 | WO3 | +0.44 ± 0.02 | -0.03 | no |
| O 1s | F2-1 | O4 | 1 | WO3 | +0.35 ± 0.01 | -0.12 | no |
| O 1s | F2-1 | O5 | 1 | WO3 | +0.69 ± 0.02 | +0.22 | no |
| O 1s | F2-1 | O6 | 1 | WO3 | +0.29 ± 0.03 | -0.41 | no |
| O 1s | F2-1 | O7 | 1 | WO3 | +0.30 ± 0.01 | +0.01 | no |
| O 1s | F2-1 | O8 | 1 | WO3 | +0.09 ± 0.02 | -0.19 | no |
| O 1s | F2-1 | O9 | 1 | WO3 | +0.00 ± 0.02 | -0.28 | no |
| O 1s | F2-1 | O10 | 1 | WO3 | +0.25 ± <0.01 | -0.45 | no |
| O 1s | F2-1 | O11 | 1 | WO3 | +0.14 ± 0.02 | -0.15 | no |
| O 1s | F2-1 | O12 | 1 | WO3 | +0.23 ± 0.01 | -0.24 | no |
| O 1s | F2-1 | O13 | 1 | WO3 | +0.29 ± <0.01 | -0.41 | no |
| O 1s | F2-1 | O14 | 1 | WO3 | +0.46 ± 0.02 | -0.01 | no |
| O 1s | F2-1 | O15 | 1 | WO3 | +0.15 ± <0.01 | -0.54 | yes |
| O 1s | F2-1 | O16 | 1 | WO3 | +0.39 ± <0.01 | -0.31 | no |
| O 1s | F2-1 | O17 | 1 | WO3 | +0.19 ± 0.02 | -0.28 | no |
| O 1s | F2-1 | O18 | 1 | WO3 | +0.41 ± 0.01 | -0.06 | yes |
| O 1s | F2-1 | O19 | 1 | WO3 | +0.07 ± 0.01 | -0.12 | no |
| O 1s | F2-1 | O20 | 1 | WO3 | +0.73 ± 0.04 | +0.26 | no |
| O 1s | F2-1 | O21 | 1 | WO3 | +0.64 ± <0.01 | +0.45 | yes |
| O 1s | F2-1 | O22 | 1 | WO3 | +0.42 ± 0.01 | +0.23 | no |
| O 1s | F2-1 | O23 | 1 | WO3 | +0.45 ± 0.01 | -0.02 | no |
| O 1s | F2-1 | O24 | 1 | WO3 | +0.56 ± 0.02 | +0.37 | no |
| O 1s | F2-1 | O25 | 1 | WO3 | +0.42 ± <0.01 | +0.14 | yes |
| O 1s | F2-1 | O26 | 1 | WO3 | +0.31 ± <0.01 | +0.02 | no |
| O 1s | WO3 | O1 | 2 | WO3 | +0.03 ± 0.01 | +0.07 | no |
| O 1s | WO3 | O2 | 2 | WO3 | +0.05 ± 0.01 | +0.09 | no |
| O 1s | WO3 | O3 | 2 | WO3 | +0.10 ± 0.01 | +0.14 | yes |
| O 1s | WO3 | O4 | 2 | WO3 | +0.07 ± 0.01 | +0.12 | no |
| O 1s | WO3 | O5 | 2 | WO3 | -0.07 ± <0.01 | -0.11 | yes |
| O 1s | WO3 | O6 | 2 | WO3 | -0.04 ± 0.01 | -0.05 | no |
| O 1s | WO3 | O7 | 2 | WO3 | -0.02 ± 0.01 | -0.03 | no |
| O 1s | WO3 | O8 | 2 | WO3 | -0.04 ± 0.01 | -0.08 | no |
| O 1s | WO3 | O9 | 2 | WO3 | +0.01 ± <0.01 | +0.00 | yes |
| O 1s | WO3 | O10 | 2 | WO3 | +0.02 ± <0.01 | +0.01 | no |
| O 1s | WO3 | O11 | 2 | WO3 | -0.05 ± <0.01 | -0.09 | no |
| O 1s | WO3 | O12 | 2 | WO3 | -0.05 ± <0.01 | -0.09 | no |
| O 1s | Al2ZnO4 | O1 | 8 | WO3 | +0.93 ± <0.01 | -0.52 | yes |
| Al 2p | F2-1 | Al1 | 1 | Al2ZnO4 | +0.07 ± 0.02 | +0.43 | yes |
| Al 2p | F2-1 | Al2 | 1 | Al2ZnO4 | +0.36 ± 0.02 | +0.69 | yes |
| Al 2p | F2-1 | Al3 | 1 | Al2ZnO4 | -0.14 ± 0.02 | +0.24 | yes |
| Al 2p | F2-1 | Al4 | 1 | Al2ZnO4 | -0.12 ± 0.02 | +0.26 | no |
| Zn 2p | F2-1 | Zn1 | 1 | Al2ZnO4 | -0.13 ± 0.06 | +0.29 | yes |
| Zn 2p | F2-1 | Zn2 | 1 | Al2ZnO4 | +0.18 ± 0.04 | +0.65 | yes |
| W 4f | F2-1 | W1 | 1 | WO3 | +0.22 ± <0.01 | +0.14 | no |
| W 4f | F2-1 | W2 | 1 | WO3 | +0.25 ± <0.01 | +0.16 | no |
| W 4f | F2-1 | W3 | 1 | WO3 | +0.19 ± 0.01 | +0.01 | yes |
| W 4f | F2-1 | W4 | 1 | WO3 | -0.06 ± 0.01 | -0.28 | yes |
| W 4f | F2-1 | W5 | 1 | WO3 | +0.25 ± <0.01 | +0.17 | yes |
| W 4f | F2-1 | W6 | 1 | WO3 | +0.22 ± 0.01 | +0.14 | no |
| W 4f | WO3 | W1 | 2 | WO3 | +0.03 ± <0.01 | +0.03 | no |
| W 4f | WO3 | W2 | 2 | WO3 | -0.02 ± <0.01 | -0.02 | yes |
| W 4f | WO3 | W3 | 2 | WO3 | +0.02 ± <0.01 | +0.02 | no |
| W 4f | WO3 | W4 | 2 | WO3 | -0.03 ± <0.01 | -0.03 | no |

The spacing of two elements' lines needs no valence top, and no correction for images while both holes stay compact, so its change from a competing phase is the surer mark. Its error bar is how much the same change, taken from the depths alone, differs in LAK.

| Lines | Phase | Competing phase | Difference of the mean sums (eV) | The same in the competing phase (eV) | Change (eV) |
| --- | --- | --- | --- | --- | --- |
| Al 2p − O 1s | F2-1 | Al2ZnO4 | 125.464 | 124.845 | +0.62 ± 0.01 |
| Zn 2p − O 1s | F2-1 | Al2ZnO4 | -185.943 | -186.542 | +0.60 ± 0.04 |
| W 4f − O 1s | F2-1 | WO3 | -88.854 | -88.680 | -0.17 ± 0.01 |
| Zn 2p − Al 2p | F2-1 | Al2ZnO4 | -311.407 | -311.387 | -0.02 ± 0.03 |

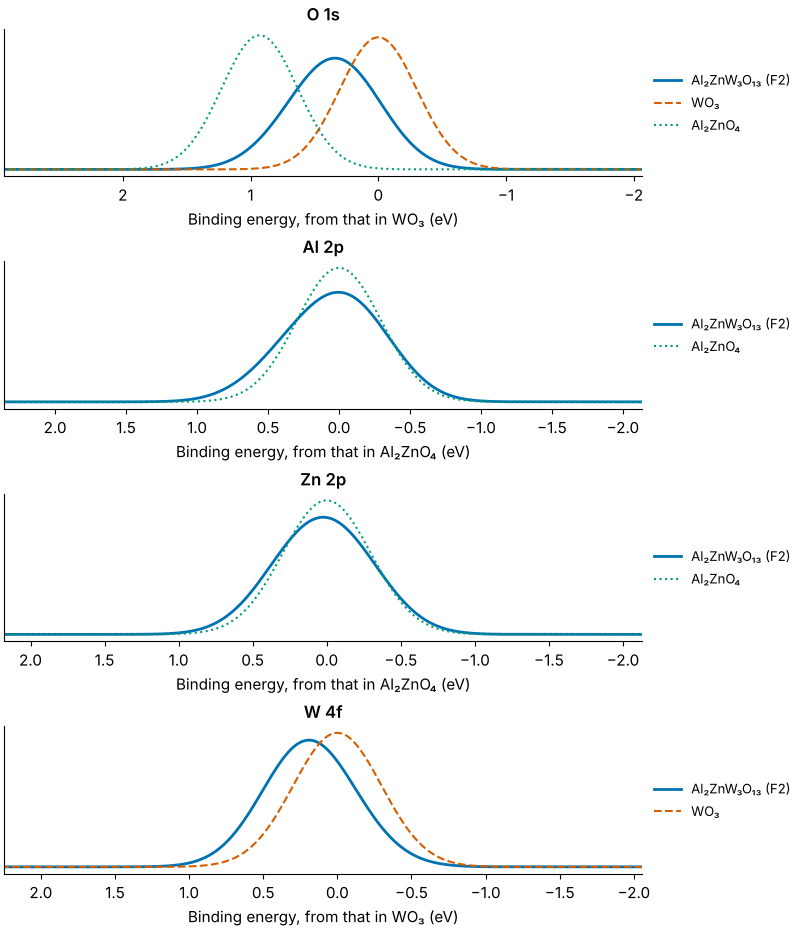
The core-level photoemission lines of Al2ZnW3O13 (F2) and of its competing phases, with a core hole, in r²SCAN. Each crystal's energies are counted from its own valence top, or Fermi level if it has no gap, so unless both are metals, an offset between two crystals' lines includes the difference between those zeros. Each panel's zero is the mean line of the phase that its axis names. Lines are drawn 0.7 eV wide, without spin–orbit partners or satellites.

### Wall times

Each is the whole time from the start to the converged result. Like runs can differ several times over from one machine to another.

```
VASP, r²SCAN, core levels, Al2ZnW3O13 (F2-1), 38 atoms, 500 eV, 4×4×3 k-points: 9.3 min on 16 virtual CPU cores (AMD EPYC)
VASP, LAK, core levels, Al2ZnW3O13 (F2-1), 38 atoms, 500 eV, 4×4×3 k-points: 6.2 min on 16 virtual CPU cores (AMD EPYC)
VASP, r²SCAN, permittivity, Al2ZnW3O13 (F2-1), 38 atoms, 450 eV, 4×4×3 k-points: 22.4 min on 16 virtual CPU cores (AMD EPYC)
VASP, r²SCAN, ground state, a hole in O15's 1s and its K edge, Al2ZnW3O13 (F2-1), 114 atoms, 450 eV, 2×2×2 k-points, then 1200 bands on 3×3×3: 50.5 min on 60 virtual CPU cores (Intel(R) Xeon(R) Processor)
VASP, r²SCAN, ground state, a hole in O18's 1s and its K edge, Al2ZnW3O13 (F2-1), 114 atoms, 450 eV, 2×2×2 k-points, then 1200 bands on 3×3×3: 16.1 min on 60 virtual CPU cores (AMD EPYC)
VASP, r²SCAN, ground state, a hole in O21's 1s and its K edge, Al2ZnW3O13 (F2-1), 114 atoms, 450 eV, 2×2×2 k-points, then 1200 bands on 3×3×3: 35.0 min on 60 virtual CPU cores (Intel(R) Xeon(R) Processor)
VASP, r²SCAN, ground state, a hole in O25's 1s and its K edge, Al2ZnW3O13 (F2-1), 114 atoms, 450 eV, 2×2×2 k-points, then 1200 bands on 3×3×3: 29.9 min on 60 virtual CPU cores (Intel(R) Xeon(R) Processor)
VASP, r²SCAN, ground state and a hole in Al1's 2p, Al2ZnW3O13 (F2-1), 114 atoms, 450 eV, 2×2×2 k-points: 38.3 min on 16 virtual CPU cores (AMD EPYC)
VASP, r²SCAN, ground state and a hole in Al2's 2p, Al2ZnW3O13 (F2-1), 114 atoms, 450 eV, 2×2×2 k-points: 65.2 min on 16 virtual CPU cores (AMD EPYC)
VASP, r²SCAN, ground state and a hole in Al3's 2p, Al2ZnW3O13 (F2-1), 114 atoms, 450 eV, 2×2×2 k-points: 35.8 min on 16 virtual CPU cores (Intel(R) Xeon(R) Processor)
VASP, r²SCAN, ground state and a hole in Zn1's 2p, Al2ZnW3O13 (F2-1), 114 atoms, 450 eV, 2×2×2 k-points: 46.5 min on 16 virtual CPU cores (Intel(R) Xeon(R) Processor)
VASP, r²SCAN, ground state and a hole in Zn2's 2p, Al2ZnW3O13 (F2-1), 114 atoms, 450 eV, 2×2×2 k-points: 39.2 min on 16 virtual CPU cores (Intel(R) Xeon(R) Processor @ 2.80GHz)
VASP, r²SCAN, ground state and a hole in W3's 4f, Al2ZnW3O13 (F2-1), 114 atoms, 450 eV, 2×2×2 k-points: 57.9 min on 16 virtual CPU cores (Intel(R) Xeon(R) Processor)
VASP, r²SCAN, ground state and a hole in W4's 4f, Al2ZnW3O13 (F2-1), 114 atoms, 450 eV, 2×2×2 k-points: 36.5 min on 16 virtual CPU cores (Intel(R) Xeon(R) Processor)
VASP, r²SCAN, ground state and a hole in W5's 4f, Al2ZnW3O13 (F2-1), 114 atoms, 450 eV, 2×2×2 k-points: 47.6 min on 16 virtual CPU cores (AMD EPYC)
VASP, r²SCAN, core levels, WO3, 32 atoms, 500 eV, 3×3×3 k-points: 4.3 min on 16 virtual CPU cores (AMD EPYC)
VASP, LAK, core levels, WO3, 32 atoms, 500 eV, 3×3×3 k-points: 5.5 min on 16 virtual CPU cores (AMD EPYC)
VASP, r²SCAN, permittivity, WO3, 32 atoms, 450 eV, 4×4×4 k-points: 12.5 min on 16 virtual CPU cores (AMD EPYC)
VASP, r²SCAN, ground state, a hole in O3's 1s and its K edge, WO3, 64 atoms, 450 eV, 2×3×2 k-points, then 720 bands on 3×4×3: 28.3 min on 16 virtual CPU cores (AMD EPYC)
VASP, r²SCAN, ground state, a hole in O5's 1s and its K edge, WO3, 64 atoms, 450 eV, 2×3×2 k-points, then 720 bands on 3×4×3: 19.0 min on 16 virtual CPU cores (Intel(R) Xeon(R) Processor)
VASP, r²SCAN, ground state, a hole in O9's 1s and its K edge, WO3, 64 atoms, 450 eV, 2×3×2 k-points, then 720 bands on 3×4×3: 26.8 min on 16 virtual CPU cores (AMD EPYC)
VASP, r²SCAN, ground state and a hole in W2's 4f, WO3, 64 atoms, 450 eV, 2×3×2 k-points: 9.4 min on 16 virtual CPU cores (Intel(R) Xeon(R) Processor)
VASP, r²SCAN, core levels, Al2ZnO4, 14 atoms, 500 eV, 5×5×5 k-points: 0.63 min on 16 virtual CPU cores (Intel(R) Xeon(R) Processor)
VASP, LAK, core levels, Al2ZnO4, 14 atoms, 500 eV, 5×5×5 k-points: 0.67 min on 16 virtual CPU cores (AMD EPYC)
VASP, r²SCAN, permittivity, Al2ZnO4, 14 atoms, 450 eV, 5×5×5 k-points: 0.85 min on 16 virtual CPU cores (Intel(R) Xeon(R) Processor)
VASP, r²SCAN, ground state, a hole in O1's 1s and its K edge, Al2ZnO4, 84 atoms, 450 eV, 2×2×2 k-points, then 704 bands on 3×3×3: 24.6 min on 16 virtual CPU cores (AMD EPYC)
VASP, r²SCAN, ground state and a hole in Al1's 2p, Al2ZnO4, 84 atoms, 450 eV, 2×2×2 k-points: 9.4 min on 16 virtual CPU cores (AMD EPYC)
VASP, r²SCAN, ground state and a hole in Zn1's 2p, Al2ZnO4, 84 atoms, 450 eV, 2×2×2 k-points: 9.4 min on 16 virtual CPU cores (Intel(R) Xeon(R) Processor)
```

Further known sources of error: forms, sites, paths or phases that the search missed; a numerical error that none of the above covers.

## Valence photoemission of Al2ZnW3O13, polymorph F2

An X-ray ejects a valence electron from close to a nucleus, where its orbital is much as in the free atom. So the spectrum is the density of filled states, with each element's s, p, d and f parts weighted by that atomic shell's cross-section: I(E) = Σ (σ/s) × D(E), with s the share that is explained below. The weights fall at different rates as the photons harden, so two photon energies tell the orbitals apart.

The states are from r²SCAN, at a cutoff of 500 eV, on the structure that r²SCAN+rVV10 relaxed, and are repeated in LAK, a meta-GGA of another design, for an error bar. Their energies are Kohn–Sham levels, which put localised bands at too small a binding energy. Spin–orbit splitting, satellites, lifetimes and the angle of emission are left out. Spectra are broadened to 0.6 eV at half height.

A cross-section is for a whole electron, while D(E) counts only the part of each state that lies inside the atoms' spheres. So each cross-section is divided by the share of the free atom's orbital that lies inside the same sphere. That is rough where the share is small, as for a cation's empty outer shells.

Nothing bound by more than 34 eV is shown, nor these shells, which lie near that limit or are frozen in the core: W 4f.

Ordering of polymorph F2: F2-1, P1, 38 atoms, standing for orderings with 100% of the polymorph's weight at 300 K.

For reference, WO3 and Al2ZnO4 are relaxed in the same way and put through the same calculation. They made up the lowest mixture of competing phases at 0 K in the learned potential of the structure search. DFT may favour another mixture, so a sample that split could hold other phases, with other spectra.

The cross-sections are calculated for free atoms in their ground configurations, in the Hartree–Fock–Slater model, without relativity. For each electron of a shell l they are σ = (4π²αω/3)[l R(l − 1)² + (l + 1) R(l + 1)²]/(2l + 1), with R the radial dipole integral to the continuum. Each orbital is given the cross-section of the element's outermost shell of that kind. Where the filled s or p shell beneath is in the valence too, states within 6 eV of that deep band's peak are given the deep shell's cross-section instead. A d or f part with no such shell in the valence is mostly the neighbours' tails, and gets no weight.

| Shell | Level in the free atom (eV) | Barns per electron at 1.5 keV | Barns per electron at 6 keV | Radius set for the sphere (Å) | Share inside it |
| --- | --- | --- | --- | --- | --- |
| O 2s | -29.2 | 934 | 18.3 | 0.85 | 0.85 |
| O 2p | -14.2 | 63.5 | 0.31 | 0.85 | 0.778 |
| Al 3s | -10.1 | 357 | 10.2 | 1.21 | 0.498 |
| Al 3p | -4.9 | 43.9 | 0.338 | 1.21 | 0.254 |
| Zn 4s | -8.4 | 408 | 22.3 | 1.22 | 0.432 |
| Zn 3d | -17.1 | 1080 | 5.15 | 1.22 | 0.985 |
| W 6s | -6.6 | 271 | 20.8 | 1.45 | 0.309 |
| W 6p | -3.4 | 113 | 7.55 | 1.45 | 0.0901 |
| W 5d | -9.3 | 1600 | 50.6 | 1.45 | 0.881 |
| Zn 4p | -3.8 | 107 | 2.31 | 1.22 | 0.129 |

### Al2ZnW3O13, polymorph F2, ordering F2-1

In r²SCAN, on a 5×4×3 mesh, the highest filled level is at 3.7317 eV. The settings and the last cycles are below, and then, as a sample of VASP's projections, those of the highest filled band at the first k-point. The atoms are 26 O, 4 Al, 2 Zn, 6 W, in that order.

```
ENCUT = 500
ISMEAR = 0
SIGMA = 0.03
METAGGA = R2SCAN
LORBIT = 1
RWIGS = 0.85 1.21 1.22 1.45

       N       E                     dE             d eps       ncg     rms          rms(c)
DAV:   8    -0.616114805846E+03    0.17964E-03   -0.23413E-04 13128   0.151E-01    0.758E-02
DAV:   9    -0.616114826315E+03   -0.20469E-04   -0.11315E-04  9200   0.654E-02
   1 F= -.61611483E+03 E0= -.61611483E+03  d E =-.582794E-19

band   138 # energy    3.70260323 # occ.  2.00000000
ion      s     py     pz     px    dxy    dyz    dz2    dxz  x2-y2  fy3x2   fxyz   fyz2    fz3   fxz2   fzx2    fx3    tot
    1  0.000  0.004  0.006  0.026  0.000  0.000  0.000  0.000  0.000  0.000  0.000  0.000  0.000  0.000  0.000  0.000  0.036
    2  0.000  0.000  0.001  0.003  0.000  0.000  0.000  0.000  0.000  0.000  0.000  0.000  0.000  0.000  0.000  0.000  0.005
    3  0.000  0.001  0.008  0.000  0.000  0.000  0.000  0.000  0.000  0.000  0.000  0.000  0.000  0.000  0.000  0.000  0.009
    4  0.000  0.002  0.009  0.002  0.000  0.000  0.000  0.000  0.000  0.000  0.000  0.000  0.000  0.000  0.000  0.000  0.013
    5  0.001  0.004  0.015  0.005  0.000  0.000  0.000  0.000  0.000  0.000  0.000  0.000  0.000  0.000  0.000  0.000  0.025
    6  0.000  0.016  0.069  0.030  0.000  0.000  0.000  0.000  0.000  0.000  0.000  0.000  0.000  0.000  0.000  0.000  0.114
    7  0.000  0.001  0.007  0.000  0.000  0.000  0.000  0.000  0.000  0.000  0.000  0.000  0.000  0.000  0.000  0.000  0.008
    8  0.000  0.028  0.012  0.026  0.000  0.000  0.000  0.000  0.000  0.000  0.000  0.000  0.000  0.000  0.000  0.000  0.066
    9  0.000  0.000  0.048  0.071  0.000  0.000  0.000  0.000  0.000  0.000  0.000  0.000  0.000  0.000  0.000  0.000  0.120
   10  0.000  0.000  0.005  0.009  0.000  0.000  0.000  0.000  0.000  0.000  0.000  0.000  0.000  0.000  0.000  0.000  0.015
   11  0.000  0.000  0.007  0.008  0.000  0.000  0.000  0.000  0.000  0.000  0.000  0.000  0.000  0.000  0.000  0.000  0.015
   12  0.000  0.011  0.003  0.008  0.000  0.000  0.000  0.000  0.000  0.000  0.000  0.000  0.000  0.000  0.000  0.000  0.022
   13  0.000  0.000  0.024  0.003  0.000  0.000  0.000  0.000  0.000  0.000  0.000  0.000  0.000  0.000  0.000  0.000  0.027
   14  0.000  0.001  0.003  0.000  0.000  0.000  0.000  0.000  0.000  0.000  0.000  0.000  0.000  0.000  0.000  0.000  0.004
   15  0.000  0.011  0.046  0.065  0.000  0.000  0.000  0.000  0.000  0.000  0.000  0.000  0.000  0.000  0.000  0.000  0.122
   16  0.000  0.002  0.008  0.011  0.000  0.000  0.000  0.000  0.000  0.000  0.000  0.000  0.000  0.000  0.000  0.000  0.021
   17  0.000  0.000  0.012  0.003  0.000  0.000  0.000  0.000  0.000  0.000  0.000  0.000  0.000  0.000  0.000  0.000  0.015
   18  0.000  0.000  0.007  0.009  0.000  0.000  0.000  0.000  0.000  0.000  0.000  0.000  0.000  0.000  0.000  0.000  0.017
   19  0.000  0.013  0.002  0.001  0.000  0.000  0.000  0.000  0.000  0.000  0.000  0.000  0.000  0.000  0.000  0.000  0.016
   20  0.000  0.003  0.000  0.010  0.000  0.000  0.000  0.000  0.000  0.000  0.000  0.000  0.000  0.000  0.000  0.000  0.013
   21  0.000  0.003  0.001  0.001  0.000  0.000  0.000  0.000  0.000  0.000  0.000  0.000  0.000  0.000  0.000  0.000  0.004
   22  0.000  0.000  0.001  0.003  0.000  0.000  0.000  0.000  0.000  0.000  0.000  0.000  0.000  0.000  0.000  0.000  0.004
   23  0.000  0.004  0.001  0.000  0.000  0.000  0.000  0.000  0.000  0.000  0.000  0.000  0.000  0.000  0.000  0.000  0.005
   24  0.000  0.001  0.001  0.002  0.000  0.000  0.000  0.000  0.000  0.000  0.000  0.000  0.000  0.000  0.000  0.000  0.004
   25  0.000  0.000  0.005  0.001  0.000  0.000  0.000  0.000  0.000  0.000  0.000  0.000  0.000  0.000  0.000  0.000  0.006
   26  0.000  0.000  0.009  0.000  0.000  0.000  0.000  0.000  0.000  0.000  0.000  0.000  0.000  0.000  0.000  0.000  0.009
   27  0.000  0.000  0.000  0.000  0.000  0.000  0.000  0.001  0.000  0.000  0.000  0.000  0.000  0.000  0.000  0.000  0.002
   28  0.000  0.000  0.000  0.000  0.000  0.000  0.000  0.000  0.000  0.000  0.000  0.000  0.000  0.000  0.000  0.000  0.001
   29  0.000  0.000  0.000  0.000  0.000  0.000  0.000  0.000  0.000  0.000  0.000  0.000  0.000  0.000  0.000  0.000  0.002
   30  0.000  0.001  0.000  0.000  0.000  0.000  0.000  0.000  0.000  0.000  0.000  0.000  0.000  0.000  0.000  0.000  0.003
   31  0.000  0.000  0.000  0.000  0.000  0.004  0.004  0.001  0.001  0.000  0.000  0.000  0.000  0.000  0.000  0.000  0.010
   32  0.001  0.000  0.000  0.000  0.001  0.002  0.000  0.004  0.000  0.000  0.000  0.000  0.000  0.000  0.000  0.000  0.008
   33  0.000  0.000  0.001  0.000  0.001  0.000  0.000  0.000  0.002  0.000  0.000  0.000  0.000  0.001  0.000  0.000  0.006
   34  0.000  0.000  0.000  0.000  0.001  0.000  0.000  0.000  0.000  0.001  0.000  0.000  0.001  0.000  0.000  0.001  0.005
   35  0.000  0.000  0.000  0.000  0.000  0.000  0.000  0.000  0.000  0.000  0.000  0.000  0.000  0.001  0.001  0.000  0.005
   36  0.000  0.000  0.000  0.000  0.003  0.001  0.000  0.000  0.000  0.001  0.000  0.000  0.002  0.001  0.000  0.001  0.009
   37  0.000  0.000  0.000  0.000  0.000  0.000  0.001  0.000  0.000  0.000  0.000  0.000  0.000  0.000  0.000  0.000  0.003
   38  0.000  0.000  0.001  0.000  0.000  0.000  0.000  0.000  0.000  0.000  0.000  0.000  0.000  0.000  0.000  0.000  0.003
tot    0.004  0.106  0.313  0.299  0.007  0.007  0.007  0.007  0.005  0.002  0.001  0.001  0.004  0.004  0.002  0.003  0.772
```

In LAK, on a 5×4×3 mesh, the highest filled level is at 3.8753 eV. The settings and the last cycles are below, and then, as a sample of VASP's projections, those of the highest filled band at the first k-point. The atoms are 26 O, 4 Al, 2 Zn, 6 W, in that order.

```
ENCUT = 500
ISMEAR = 0
SIGMA = 0.03
METAGGA = LAK
LORBIT = 1
RWIGS = 0.85 1.21 1.22 1.45

       N       E                     dE             d eps       ncg     rms          rms(c)
DAV:   9     0.651423029837E+02   -0.63226E-04   -0.92654E-05  8040   0.189E-01    0.297E-02
DAV:  10     0.651422878785E+02   -0.15105E-04   -0.28614E-05  7440   0.152E-01
   1 F= 0.65142288E+02 E0= 0.65142288E+02  d E =-.213242E-11

band   138 # energy    3.84965344 # occ.  2.00000000
ion      s     py     pz     px    dxy    dyz    dz2    dxz  x2-y2  fy3x2   fxyz   fyz2    fz3   fxz2   fzx2    fx3    tot
    1  0.000  0.004  0.006  0.026  0.000  0.000  0.000  0.000  0.000  0.000  0.000  0.000  0.000  0.000  0.000  0.000  0.036
    2  0.000  0.000  0.001  0.003  0.000  0.000  0.000  0.000  0.000  0.000  0.000  0.000  0.000  0.000  0.000  0.000  0.005
    3  0.000  0.001  0.008  0.000  0.000  0.000  0.000  0.000  0.000  0.000  0.000  0.000  0.000  0.000  0.000  0.000  0.009
    4  0.000  0.002  0.008  0.002  0.000  0.000  0.000  0.000  0.000  0.000  0.000  0.000  0.000  0.000  0.000  0.000  0.013
    5  0.001  0.005  0.015  0.005  0.000  0.000  0.000  0.000  0.000  0.000  0.000  0.000  0.000  0.000  0.000  0.000  0.025
    6  0.000  0.016  0.069  0.030  0.000  0.000  0.000  0.000  0.000  0.000  0.000  0.000  0.000  0.000  0.000  0.000  0.116
    7  0.000  0.001  0.006  0.000  0.000  0.000  0.000  0.000  0.000  0.000  0.000  0.000  0.000  0.000  0.000  0.000  0.007
    8  0.000  0.029  0.013  0.026  0.000  0.000  0.000  0.000  0.000  0.000  0.000  0.000  0.000  0.000  0.000  0.000  0.068
    9  0.000  0.000  0.047  0.073  0.000  0.000  0.000  0.000  0.000  0.000  0.000  0.000  0.000  0.000  0.000  0.000  0.121
   10  0.000  0.000  0.005  0.009  0.000  0.000  0.000  0.000  0.000  0.000  0.000  0.000  0.000  0.000  0.000  0.000  0.015
   11  0.000  0.000  0.006  0.008  0.000  0.000  0.000  0.000  0.000  0.000  0.000  0.000  0.000  0.000  0.000  0.000  0.014
   12  0.000  0.010  0.003  0.007  0.000  0.000  0.000  0.000  0.000  0.000  0.000  0.000  0.000  0.000  0.000  0.000  0.021
   13  0.000  0.000  0.023  0.003  0.000  0.000  0.000  0.000  0.000  0.000  0.000  0.000  0.000  0.000  0.000  0.000  0.026
   14  0.000  0.001  0.003  0.000  0.000  0.000  0.000  0.000  0.000  0.000  0.000  0.000  0.000  0.000  0.000  0.000  0.004
   15  0.000  0.012  0.049  0.066  0.000  0.000  0.000  0.000  0.000  0.000  0.000  0.000  0.000  0.000  0.000  0.000  0.127
   16  0.000  0.002  0.009  0.011  0.000  0.000  0.000  0.000  0.000  0.000  0.000  0.000  0.000  0.000  0.000  0.000  0.021
   17  0.000  0.000  0.011  0.003  0.000  0.000  0.000  0.000  0.000  0.000  0.000  0.000  0.000  0.000  0.000  0.000  0.014
   18  0.000  0.000  0.007  0.009  0.000  0.000  0.000  0.000  0.000  0.000  0.000  0.000  0.000  0.000  0.000  0.000  0.016
   19  0.000  0.012  0.002  0.001  0.000  0.000  0.000  0.000  0.000  0.000  0.000  0.000  0.000  0.000  0.000  0.000  0.015
   20  0.000  0.003  0.000  0.009  0.000  0.000  0.000  0.000  0.000  0.000  0.000  0.000  0.000  0.000  0.000  0.000  0.013
   21  0.000  0.003  0.001  0.000  0.000  0.000  0.000  0.000  0.000  0.000  0.000  0.000  0.000  0.000  0.000  0.000  0.004
   22  0.000  0.000  0.001  0.003  0.000  0.000  0.000  0.000  0.000  0.000  0.000  0.000  0.000  0.000  0.000  0.000  0.004
   23  0.000  0.004  0.001  0.000  0.000  0.000  0.000  0.000  0.000  0.000  0.000  0.000  0.000  0.000  0.000  0.000  0.005
   24  0.000  0.000  0.001  0.002  0.000  0.000  0.000  0.000  0.000  0.000  0.000  0.000  0.000  0.000  0.000  0.000  0.004
   25  0.000  0.000  0.004  0.001  0.000  0.000  0.000  0.000  0.000  0.000  0.000  0.000  0.000  0.000  0.000  0.000  0.006
   26  0.000  0.000  0.008  0.000  0.000  0.000  0.000  0.000  0.000  0.000  0.000  0.000  0.000  0.000  0.000  0.000  0.008
   27  0.000  0.000  0.000  0.000  0.000  0.000  0.000  0.001  0.000  0.000  0.000  0.000  0.000  0.000  0.000  0.000  0.002
   28  0.000  0.000  0.000  0.000  0.000  0.000  0.000  0.000  0.000  0.000  0.000  0.000  0.000  0.000  0.000  0.000  0.001
   29  0.000  0.000  0.000  0.000  0.000  0.000  0.000  0.000  0.000  0.000  0.000  0.000  0.000  0.000  0.000  0.000  0.002
   30  0.000  0.001  0.000  0.000  0.000  0.000  0.000  0.000  0.000  0.000  0.000  0.000  0.000  0.000  0.000  0.000  0.003
   31  0.000  0.000  0.000  0.000  0.000  0.004  0.004  0.001  0.001  0.000  0.000  0.000  0.000  0.000  0.000  0.000  0.010
   32  0.001  0.000  0.000  0.000  0.001  0.002  0.000  0.004  0.000  0.000  0.000  0.000  0.000  0.000  0.000  0.000  0.008
   33  0.000  0.000  0.001  0.000  0.001  0.000  0.000  0.000  0.002  0.000  0.000  0.000  0.000  0.001  0.000  0.000  0.006
   34  0.000  0.000  0.000  0.000  0.001  0.000  0.000  0.000  0.000  0.000  0.000  0.000  0.001  0.000  0.000  0.001  0.005
   35  0.000  0.000  0.000  0.000  0.000  0.000  0.000  0.000  0.000  0.000  0.000  0.000  0.000  0.001  0.001  0.000  0.005
   36  0.000  0.000  0.000  0.000  0.003  0.001  0.000  0.000  0.000  0.001  0.000  0.000  0.001  0.001  0.000  0.001  0.009
   37  0.000  0.000  0.000  0.000  0.000  0.000  0.001  0.000  0.000  0.000  0.000  0.000  0.000  0.000  0.000  0.000  0.003
   38  0.000  0.000  0.001  0.000  0.000  0.000  0.000  0.000  0.000  0.000  0.000  0.000  0.000  0.000  0.000  0.000  0.003
tot    0.004  0.107  0.309  0.300  0.007  0.007  0.007  0.007  0.005  0.002  0.001  0.001  0.004  0.004  0.002  0.003  0.769
```

The filled states of r²SCAN, per eV and atom, summed from VASP's projections with a Gaussian of standard deviation 0.15 eV, and the two spectra in barns per eV and atom, are below. Rows with next to no filled states are left out.

| Binding energy (eV) | O s | O p | Al s | Al p | Al d | Zn s | Zn d | W s | W p | W d | W f | At 1.5 keV | At 6 keV |
| --- | --- | --- | --- | --- | --- | --- | --- | --- | --- | --- | --- | --- | --- |
| -0.4 | 0.000 | 0.002 | 0.000 | 0.000 | 0.000 | 0.000 | 0.000 | 0.000 | 0.000 | 0.000 | 0.000 | 3.78 | 0.0531 |
| -0.2 | 0.000 | 0.038 | 0.000 | 0.000 | 0.000 | 0.000 | 0.001 | 0.000 | 0.000 | 0.001 | 0.001 | 14.7 | 0.213 |
| 0.0 | 0.001 | 0.187 | 0.000 | 0.000 | 0.001 | 0.000 | 0.007 | 0.000 | 0.002 | 0.003 | 0.004 | 38.3 | 0.576 |
| 0.2 | 0.001 | 0.386 | 0.000 | 0.001 | 0.002 | 0.000 | 0.019 | 0.000 | 0.004 | 0.007 | 0.011 | 71.2 | 1.13 |
| 0.4 | 0.002 | 0.528 | 0.000 | 0.002 | 0.003 | 0.000 | 0.030 | 0.001 | 0.007 | 0.012 | 0.017 | 102 | 1.71 |
| 0.6 | 0.002 | 0.556 | 0.001 | 0.002 | 0.003 | 0.001 | 0.030 | 0.001 | 0.009 | 0.015 | 0.021 | 121 | 2.19 |
| 0.8 | 0.003 | 0.574 | 0.001 | 0.002 | 0.004 | 0.001 | 0.028 | 0.001 | 0.011 | 0.018 | 0.023 | 132 | 2.59 |
| 1.0 | 0.003 | 0.555 | 0.001 | 0.003 | 0.005 | 0.001 | 0.027 | 0.002 | 0.013 | 0.021 | 0.023 | 139 | 2.98 |
| 1.2 | 0.004 | 0.527 | 0.001 | 0.004 | 0.006 | 0.001 | 0.028 | 0.002 | 0.016 | 0.024 | 0.022 | 147 | 3.38 |
| 1.4 | 0.004 | 0.500 | 0.001 | 0.004 | 0.007 | 0.001 | 0.027 | 0.002 | 0.018 | 0.027 | 0.021 | 155 | 3.83 |
| 1.6 | 0.004 | 0.485 | 0.001 | 0.005 | 0.008 | 0.002 | 0.025 | 0.002 | 0.021 | 0.032 | 0.020 | 165 | 4.35 |
| 1.8 | 0.004 | 0.475 | 0.001 | 0.006 | 0.008 | 0.002 | 0.026 | 0.003 | 0.025 | 0.037 | 0.019 | 177 | 4.91 |
| 2.0 | 0.004 | 0.441 | 0.001 | 0.007 | 0.007 | 0.002 | 0.028 | 0.003 | 0.028 | 0.040 | 0.016 | 188 | 5.4 |
| 2.2 | 0.005 | 0.406 | 0.002 | 0.007 | 0.007 | 0.003 | 0.031 | 0.004 | 0.029 | 0.044 | 0.013 | 199 | 5.8 |
| 2.4 | 0.005 | 0.373 | 0.002 | 0.008 | 0.006 | 0.002 | 0.032 | 0.005 | 0.026 | 0.051 | 0.011 | 212 | 6.17 |
| 2.6 | 0.005 | 0.358 | 0.002 | 0.008 | 0.006 | 0.002 | 0.036 | 0.006 | 0.024 | 0.062 | 0.010 | 232 | 6.63 |
| 2.8 | 0.006 | 0.352 | 0.002 | 0.008 | 0.006 | 0.001 | 0.044 | 0.008 | 0.021 | 0.075 | 0.009 | 254 | 7.1 |
| 3.0 | 0.006 | 0.333 | 0.002 | 0.008 | 0.006 | 0.001 | 0.050 | 0.009 | 0.017 | 0.083 | 0.008 | 272 | 7.4 |
| 3.2 | 0.006 | 0.317 | 0.002 | 0.008 | 0.006 | 0.001 | 0.057 | 0.010 | 0.015 | 0.085 | 0.007 | 288 | 7.57 |
| 3.4 | 0.007 | 0.308 | 0.002 | 0.009 | 0.007 | 0.002 | 0.072 | 0.012 | 0.014 | 0.086 | 0.006 | 309 | 7.75 |
| 3.6 | 0.007 | 0.307 | 0.002 | 0.009 | 0.006 | 0.002 | 0.100 | 0.013 | 0.013 | 0.089 | 0.006 | 339 | 7.95 |
| 3.8 | 0.007 | 0.293 | 0.002 | 0.010 | 0.006 | 0.002 | 0.134 | 0.012 | 0.012 | 0.090 | 0.006 | 371 | 8.03 |
| 4.0 | 0.006 | 0.269 | 0.002 | 0.010 | 0.006 | 0.002 | 0.172 | 0.011 | 0.011 | 0.085 | 0.005 | 401 | 7.96 |
| 4.2 | 0.006 | 0.249 | 0.003 | 0.010 | 0.005 | 0.002 | 0.203 | 0.011 | 0.010 | 0.081 | 0.005 | 428 | 7.89 |
| 4.4 | 0.006 | 0.247 | 0.003 | 0.011 | 0.005 | 0.002 | 0.236 | 0.011 | 0.010 | 0.082 | 0.005 | 451 | 7.97 |
| 4.6 | 0.006 | 0.254 | 0.003 | 0.012 | 0.004 | 0.002 | 0.241 | 0.011 | 0.010 | 0.086 | 0.005 | 455 | 8.15 |
| 4.8 | 0.006 | 0.263 | 0.004 | 0.012 | 0.004 | 0.002 | 0.196 | 0.012 | 0.009 | 0.092 | 0.004 | 435 | 8.29 |
| 5.0 | 0.005 | 0.265 | 0.005 | 0.012 | 0.004 | 0.002 | 0.151 | 0.013 | 0.008 | 0.099 | 0.004 | 401 | 8.32 |
| 5.2 | 0.005 | 0.250 | 0.005 | 0.012 | 0.003 | 0.001 | 0.114 | 0.013 | 0.007 | 0.098 | 0.004 | 371 | 8.29 |
| 5.4 | 0.004 | 0.247 | 0.005 | 0.012 | 0.002 | 0.002 | 0.099 | 0.013 | 0.007 | 0.100 | 0.004 | 357 | 8.4 |
| 5.6 | 0.004 | 0.262 | 0.005 | 0.013 | 0.002 | 0.003 | 0.096 | 0.014 | 0.007 | 0.110 | 0.003 | 354 | 8.63 |
| 5.8 | 0.004 | 0.264 | 0.005 | 0.014 | 0.002 | 0.003 | 0.087 | 0.014 | 0.006 | 0.116 | 0.003 | 336 | 8.46 |
| 6.0 | 0.003 | 0.217 | 0.007 | 0.011 | 0.001 | 0.005 | 0.059 | 0.012 | 0.005 | 0.095 | 0.003 | 293 | 7.71 |
| 6.2 | 0.003 | 0.179 | 0.013 | 0.006 | 0.001 | 0.007 | 0.034 | 0.011 | 0.005 | 0.076 | 0.003 | 249 | 6.94 |
| 6.4 | 0.003 | 0.181 | 0.023 | 0.004 | 0.001 | 0.007 | 0.023 | 0.011 | 0.004 | 0.077 | 0.003 | 220 | 6.45 |
| 6.6 | 0.003 | 0.179 | 0.030 | 0.003 | 0.001 | 0.005 | 0.013 | 0.009 | 0.004 | 0.080 | 0.003 | 186 | 5.57 |
| 6.8 | 0.002 | 0.106 | 0.020 | 0.001 | 0.001 | 0.002 | 0.005 | 0.005 | 0.002 | 0.050 | 0.002 | 123 | 3.74 |
| 7.0 | 0.000 | 0.021 | 0.004 | 0.000 | 0.000 | 0.000 | 0.001 | 0.001 | 0.000 | 0.010 | 0.000 | 55.7 | 1.69 |
| 7.2 | 0.000 | 0.001 | 0.000 | 0.000 | 0.000 | 0.000 | 0.000 | 0.000 | 0.000 | 0.000 | 0.000 | 15.6 | 0.475 |
| 16.8 | 0.005 | 0.000 | 0.000 | 0.000 | 0.000 | 0.000 | 0.000 | 0.000 | 0.000 | 0.000 | 0.000 | 58.2 | 1.4 |
| 17.0 | 0.082 | 0.001 | 0.000 | 0.000 | 0.001 | 0.000 | 0.000 | 0.001 | 0.006 | 0.004 | 0.002 | 192 | 4.57 |
| 17.2 | 0.345 | 0.002 | 0.000 | 0.003 | 0.004 | 0.000 | 0.001 | 0.003 | 0.024 | 0.014 | 0.009 | 399 | 9.43 |
| 17.4 | 0.513 | 0.002 | 0.001 | 0.005 | 0.006 | 0.001 | 0.001 | 0.004 | 0.032 | 0.018 | 0.013 | 585 | 13.7 |
| 17.6 | 0.554 | 0.002 | 0.001 | 0.006 | 0.005 | 0.001 | 0.001 | 0.004 | 0.031 | 0.027 | 0.012 | 701 | 16.4 |
| 17.8 | 0.612 | 0.003 | 0.002 | 0.008 | 0.004 | 0.001 | 0.001 | 0.006 | 0.031 | 0.041 | 0.012 | 767 | 17.9 |
| 18.0 | 0.616 | 0.003 | 0.002 | 0.008 | 0.003 | 0.001 | 0.002 | 0.008 | 0.024 | 0.051 | 0.010 | 783 | 18.2 |
| 18.2 | 0.594 | 0.003 | 0.003 | 0.008 | 0.002 | 0.001 | 0.002 | 0.012 | 0.017 | 0.056 | 0.008 | 726 | 16.8 |
| 18.4 | 0.450 | 0.002 | 0.003 | 0.006 | 0.001 | 0.001 | 0.001 | 0.013 | 0.010 | 0.043 | 0.005 | 593 | 13.7 |
| 18.6 | 0.294 | 0.002 | 0.003 | 0.004 | 0.001 | 0.001 | 0.001 | 0.011 | 0.006 | 0.026 | 0.003 | 438 | 10.2 |
| 18.8 | 0.228 | 0.001 | 0.005 | 0.003 | 0.000 | 0.001 | 0.001 | 0.010 | 0.005 | 0.016 | 0.002 | 323 | 7.59 |
| 19.0 | 0.187 | 0.001 | 0.006 | 0.002 | 0.000 | 0.000 | 0.000 | 0.010 | 0.004 | 0.010 | 0.002 | 251 | 5.98 |
| 19.2 | 0.153 | 0.001 | 0.005 | 0.001 | 0.000 | 0.000 | 0.000 | 0.012 | 0.003 | 0.005 | 0.001 | 201 | 4.85 |
| 19.4 | 0.130 | 0.001 | 0.004 | 0.001 | 0.000 | 0.000 | 0.000 | 0.013 | 0.002 | 0.002 | 0.001 | 155 | 3.8 |
| 19.6 | 0.085 | 0.001 | 0.004 | 0.000 | 0.000 | 0.000 | 0.000 | 0.009 | 0.001 | 0.001 | 0.001 | 104 | 2.56 |
| 19.8 | 0.031 | 0.000 | 0.001 | 0.000 | 0.000 | 0.000 | 0.000 | 0.003 | 0.000 | 0.000 | 0.000 | 53 | 1.31 |
| 20.0 | 0.004 | 0.000 | 0.000 | 0.000 | 0.000 | 0.000 | 0.000 | 0.000 | 0.000 | 0.000 | 0.000 | 18.5 | 0.457 |

The peaks at 1.5 keV are below. A peak's place in LAK is the energy that has the same share of the electrons above it.

| Phase | Binding energy (eV) | In LAK (eV) | Height (b/eV per atom) | Made of |
| --- | --- | --- | --- | --- |
| F2-1 | 4.5 ± <0.1 | 4.5 | 456 | Zn d 54%, W d 34% |
| F2-1 | 18.0 ± 0.5 | 18.5 | 783 | O s 83%, W d 11% |

### WO3, a competing phase

In r²SCAN, on a 4×4×4 mesh, the highest filled level is at 2.5270 eV. The settings and the last cycles are below, and then, as a sample of VASP's projections, those of the highest filled band at the first k-point. The atoms are 24 O, 8 W, in that order.

```
ENCUT = 500
ISMEAR = 0
SIGMA = 0.03
METAGGA = R2SCAN
LORBIT = 1
RWIGS = 0.85 1.45

       N       E                     dE             d eps       ncg     rms          rms(c)
DAV:   6    -0.646300007685E+03    0.40879E-04   -0.25598E-04 14480   0.861E-02    0.418E-02
DAV:   7    -0.646300011128E+03   -0.34436E-05   -0.30337E-05  7360   0.451E-02
   1 F= -.64630001E+03 E0= -.64630001E+03  d E =-.118142E-35

band   128 # energy    2.52697197 # occ.  2.00000000
ion      s     py     pz     px    dxy    dyz    dz2    dxz  x2-y2  fy3x2   fxyz   fyz2    fz3   fxz2   fzx2    fx3    tot
    1  0.000  0.000  0.000  0.002  0.000  0.000  0.000  0.000  0.000  0.000  0.000  0.000  0.000  0.000  0.000  0.000  0.002
    2  0.000  0.000  0.000  0.002  0.000  0.000  0.000  0.000  0.000  0.000  0.000  0.000  0.000  0.000  0.000  0.000  0.002
    3  0.000  0.006  0.000  0.002  0.000  0.000  0.000  0.000  0.000  0.000  0.000  0.000  0.000  0.000  0.000  0.000  0.008
    4  0.000  0.006  0.000  0.002  0.000  0.000  0.000  0.000  0.000  0.000  0.000  0.000  0.000  0.000  0.000  0.000  0.008
    5  0.000  0.007  0.000  0.001  0.000  0.000  0.000  0.000  0.000  0.000  0.000  0.000  0.000  0.000  0.000  0.000  0.008
    6  0.000  0.007  0.000  0.001  0.000  0.000  0.000  0.000  0.000  0.000  0.000  0.000  0.000  0.000  0.000  0.000  0.008
    7  0.000  0.000  0.000  0.001  0.000  0.000  0.000  0.000  0.000  0.000  0.000  0.000  0.000  0.000  0.000  0.000  0.001
    8  0.000  0.000  0.000  0.001  0.000  0.000  0.000  0.000  0.000  0.000  0.000  0.000  0.000  0.000  0.000  0.000  0.001
    9  0.000  0.043  0.000  0.001  0.000  0.000  0.000  0.000  0.000  0.000  0.000  0.000  0.000  0.000  0.000  0.000  0.044
   10  0.000  0.043  0.000  0.001  0.000  0.000  0.000  0.000  0.000  0.000  0.000  0.000  0.000  0.000  0.000  0.000  0.044
   11  0.000  0.035  0.000  0.001  0.000  0.000  0.000  0.000  0.000  0.000  0.000  0.000  0.000  0.000  0.000  0.000  0.036
   12  0.000  0.035  0.000  0.001  0.000  0.000  0.000  0.000  0.000  0.000  0.000  0.000  0.000  0.000  0.000  0.000  0.036
   13  0.000  0.039  0.000  0.001  0.000  0.000  0.000  0.000  0.000  0.000  0.000  0.000  0.000  0.000  0.000  0.000  0.041
   14  0.000  0.039  0.000  0.001  0.000  0.000  0.000  0.000  0.000  0.000  0.000  0.000  0.000  0.000  0.000  0.000  0.041
   15  0.000  0.051  0.000  0.000  0.000  0.000  0.000  0.000  0.000  0.000  0.000  0.000  0.000  0.000  0.000  0.000  0.052
   16  0.000  0.051  0.000  0.000  0.000  0.000  0.000  0.000  0.000  0.000  0.000  0.000  0.000  0.000  0.000  0.000  0.052
   17  0.000  0.001  0.001  0.043  0.000  0.000  0.000  0.000  0.000  0.000  0.000  0.000  0.000  0.000  0.000  0.000  0.045
   18  0.000  0.001  0.001  0.043  0.000  0.000  0.000  0.000  0.000  0.000  0.000  0.000  0.000  0.000  0.000  0.000  0.045
   19  0.000  0.000  0.003  0.043  0.000  0.000  0.000  0.000  0.000  0.000  0.000  0.000  0.000  0.000  0.000  0.000  0.046
   20  0.000  0.000  0.003  0.043  0.000  0.000  0.000  0.000  0.000  0.000  0.000  0.000  0.000  0.000  0.000  0.000  0.046
   21  0.000  0.000  0.000  0.044  0.000  0.000  0.000  0.000  0.000  0.000  0.000  0.000  0.000  0.000  0.000  0.000  0.045
   22  0.000  0.000  0.000  0.044  0.000  0.000  0.000  0.000  0.000  0.000  0.000  0.000  0.000  0.000  0.000  0.000  0.045
   23  0.000  0.000  0.002  0.043  0.000  0.000  0.000  0.000  0.000  0.000  0.000  0.000  0.000  0.000  0.000  0.000  0.045
   24  0.000  0.000  0.002  0.043  0.000  0.000  0.000  0.000  0.000  0.000  0.000  0.000  0.000  0.000  0.000  0.000  0.045
   25  0.001  0.000  0.000  0.000  0.000  0.000  0.000  0.000  0.000  0.000  0.000  0.000  0.000  0.000  0.000  0.000  0.003
   26  0.001  0.000  0.000  0.000  0.000  0.000  0.000  0.000  0.000  0.000  0.000  0.000  0.000  0.000  0.000  0.000  0.003
   27  0.001  0.000  0.000  0.000  0.000  0.000  0.000  0.000  0.000  0.000  0.000  0.000  0.000  0.000  0.000  0.001  0.003
   28  0.001  0.000  0.000  0.000  0.000  0.000  0.000  0.000  0.000  0.000  0.000  0.000  0.000  0.000  0.000  0.001  0.003
   29  0.002  0.000  0.000  0.000  0.000  0.000  0.000  0.000  0.000  0.001  0.000  0.000  0.000  0.000  0.000  0.000  0.003
   30  0.002  0.000  0.000  0.000  0.000  0.000  0.000  0.000  0.000  0.001  0.000  0.000  0.000  0.000  0.000  0.000  0.003
   31  0.002  0.000  0.000  0.000  0.000  0.000  0.000  0.001  0.000  0.000  0.000  0.000  0.000  0.000  0.000  0.001  0.004
   32  0.002  0.000  0.000  0.000  0.000  0.000  0.000  0.001  0.000  0.000  0.000  0.000  0.000  0.000  0.000  0.001  0.004
tot    0.013  0.364  0.014  0.367  0.000  0.001  0.003  0.002  0.000  0.002  0.000  0.001  0.000  0.001  0.000  0.003  0.772
```

In LAK, on a 4×4×4 mesh, the highest filled level is at 2.6638 eV. The settings and the last cycles are below, and then, as a sample of VASP's projections, those of the highest filled band at the first k-point. The atoms are 24 O, 8 W, in that order.

```
ENCUT = 500
ISMEAR = 0
SIGMA = 0.03
METAGGA = LAK
LORBIT = 1
RWIGS = 0.85 1.45

       N       E                     dE             d eps       ncg     rms          rms(c)
DAV:   6     0.164780461499E+03   -0.96557E-04   -0.41524E-04 15952   0.108E-01    0.175E-01
DAV:   7     0.164780441912E+03   -0.19587E-04   -0.21713E-05  7816   0.285E-02
   1 F= 0.16478044E+03 E0= 0.16478044E+03  d E =-.358504E-61

band   128 # energy    2.66377269 # occ.  2.00000000
ion      s     py     pz     px    dxy    dyz    dz2    dxz  x2-y2  fy3x2   fxyz   fyz2    fz3   fxz2   fzx2    fx3    tot
    1  0.000  0.000  0.000  0.002  0.000  0.000  0.000  0.000  0.000  0.000  0.000  0.000  0.000  0.000  0.000  0.000  0.002
    2  0.000  0.000  0.000  0.002  0.000  0.000  0.000  0.000  0.000  0.000  0.000  0.000  0.000  0.000  0.000  0.000  0.002
    3  0.000  0.006  0.000  0.002  0.000  0.000  0.000  0.000  0.000  0.000  0.000  0.000  0.000  0.000  0.000  0.000  0.008
    4  0.000  0.006  0.000  0.002  0.000  0.000  0.000  0.000  0.000  0.000  0.000  0.000  0.000  0.000  0.000  0.000  0.008
    5  0.000  0.007  0.000  0.001  0.000  0.000  0.000  0.000  0.000  0.000  0.000  0.000  0.000  0.000  0.000  0.000  0.007
    6  0.000  0.007  0.000  0.001  0.000  0.000  0.000  0.000  0.000  0.000  0.000  0.000  0.000  0.000  0.000  0.000  0.007
    7  0.000  0.000  0.000  0.001  0.000  0.000  0.000  0.000  0.000  0.000  0.000  0.000  0.000  0.000  0.000  0.000  0.001
    8  0.000  0.000  0.000  0.001  0.000  0.000  0.000  0.000  0.000  0.000  0.000  0.000  0.000  0.000  0.000  0.000  0.001
    9  0.000  0.043  0.000  0.001  0.000  0.000  0.000  0.000  0.000  0.000  0.000  0.000  0.000  0.000  0.000  0.000  0.044
   10  0.000  0.043  0.000  0.001  0.000  0.000  0.000  0.000  0.000  0.000  0.000  0.000  0.000  0.000  0.000  0.000  0.044
   11  0.000  0.035  0.000  0.001  0.000  0.000  0.000  0.000  0.000  0.000  0.000  0.000  0.000  0.000  0.000  0.000  0.036
   12  0.000  0.035  0.000  0.001  0.000  0.000  0.000  0.000  0.000  0.000  0.000  0.000  0.000  0.000  0.000  0.000  0.036
   13  0.000  0.040  0.000  0.001  0.000  0.000  0.000  0.000  0.000  0.000  0.000  0.000  0.000  0.000  0.000  0.000  0.041
   14  0.000  0.040  0.000  0.001  0.000  0.000  0.000  0.000  0.000  0.000  0.000  0.000  0.000  0.000  0.000  0.000  0.041
   15  0.000  0.051  0.000  0.000  0.000  0.000  0.000  0.000  0.000  0.000  0.000  0.000  0.000  0.000  0.000  0.000  0.052
   16  0.000  0.051  0.000  0.000  0.000  0.000  0.000  0.000  0.000  0.000  0.000  0.000  0.000  0.000  0.000  0.000  0.052
   17  0.000  0.000  0.001  0.043  0.000  0.000  0.000  0.000  0.000  0.000  0.000  0.000  0.000  0.000  0.000  0.000  0.045
   18  0.000  0.000  0.001  0.043  0.000  0.000  0.000  0.000  0.000  0.000  0.000  0.000  0.000  0.000  0.000  0.000  0.045
   19  0.000  0.000  0.003  0.043  0.000  0.000  0.000  0.000  0.000  0.000  0.000  0.000  0.000  0.000  0.000  0.000  0.046
   20  0.000  0.000  0.003  0.043  0.000  0.000  0.000  0.000  0.000  0.000  0.000  0.000  0.000  0.000  0.000  0.000  0.046
   21  0.000  0.000  0.000  0.044  0.000  0.000  0.000  0.000  0.000  0.000  0.000  0.000  0.000  0.000  0.000  0.000  0.045
   22  0.000  0.000  0.000  0.044  0.000  0.000  0.000  0.000  0.000  0.000  0.000  0.000  0.000  0.000  0.000  0.000  0.045
   23  0.000  0.000  0.002  0.043  0.000  0.000  0.000  0.000  0.000  0.000  0.000  0.000  0.000  0.000  0.000  0.000  0.045
   24  0.000  0.000  0.002  0.043  0.000  0.000  0.000  0.000  0.000  0.000  0.000  0.000  0.000  0.000  0.000  0.000  0.045
   25  0.001  0.000  0.000  0.000  0.000  0.000  0.000  0.000  0.000  0.000  0.000  0.000  0.000  0.000  0.000  0.000  0.003
   26  0.001  0.000  0.000  0.000  0.000  0.000  0.000  0.000  0.000  0.000  0.000  0.000  0.000  0.000  0.000  0.000  0.003
   27  0.001  0.000  0.000  0.000  0.000  0.000  0.000  0.000  0.000  0.000  0.000  0.000  0.000  0.000  0.000  0.001  0.003
   28  0.001  0.000  0.000  0.000  0.000  0.000  0.000  0.000  0.000  0.000  0.000  0.000  0.000  0.000  0.000  0.001  0.003
   29  0.002  0.000  0.000  0.000  0.000  0.000  0.000  0.000  0.000  0.001  0.000  0.000  0.000  0.000  0.000  0.000  0.003
   30  0.002  0.000  0.000  0.000  0.000  0.000  0.000  0.000  0.000  0.001  0.000  0.000  0.000  0.000  0.000  0.000  0.003
   31  0.002  0.000  0.000  0.000  0.000  0.000  0.000  0.001  0.000  0.000  0.000  0.000  0.000  0.000  0.000  0.001  0.004
   32  0.002  0.000  0.000  0.000  0.000  0.000  0.000  0.001  0.000  0.000  0.000  0.000  0.000  0.000  0.000  0.001  0.004
tot    0.013  0.363  0.013  0.366  0.000  0.001  0.003  0.002  0.000  0.002  0.000  0.001  0.000  0.001  0.000  0.003  0.769
```

The filled states of r²SCAN, per eV and atom, summed from VASP's projections with a Gaussian of standard deviation 0.15 eV, and the two spectra in barns per eV and atom, are below. Rows with next to no filled states are left out.

| Binding energy (eV) | O s | O p | W s | W p | W d | W f | At 1.5 keV | At 6 keV |
| --- | --- | --- | --- | --- | --- | --- | --- | --- |
| -0.4 | 0.000 | 0.001 | 0.000 | 0.000 | 0.000 | 0.000 | 3.02 | 0.0557 |
| -0.2 | 0.000 | 0.032 | 0.000 | 0.000 | 0.000 | 0.001 | 12.8 | 0.239 |
| 0.0 | 0.000 | 0.228 | 0.001 | 0.002 | 0.003 | 0.005 | 34 | 0.651 |
| 0.2 | 0.001 | 0.536 | 0.002 | 0.006 | 0.007 | 0.015 | 61.5 | 1.21 |
| 0.4 | 0.002 | 0.692 | 0.002 | 0.009 | 0.012 | 0.024 | 83.3 | 1.7 |
| 0.6 | 0.002 | 0.621 | 0.002 | 0.008 | 0.014 | 0.028 | 99.3 | 2.12 |
| 0.8 | 0.003 | 0.723 | 0.002 | 0.010 | 0.022 | 0.043 | 119 | 2.69 |
| 1.0 | 0.005 | 0.837 | 0.002 | 0.014 | 0.033 | 0.054 | 137 | 3.29 |
| 1.2 | 0.006 | 0.710 | 0.003 | 0.014 | 0.036 | 0.047 | 136 | 3.46 |
| 1.4 | 0.005 | 0.474 | 0.002 | 0.011 | 0.029 | 0.032 | 118 | 3.24 |
| 1.6 | 0.003 | 0.283 | 0.001 | 0.011 | 0.024 | 0.019 | 109 | 3.38 |
| 1.8 | 0.002 | 0.244 | 0.002 | 0.021 | 0.033 | 0.017 | 131 | 4.54 |
| 2.0 | 0.002 | 0.309 | 0.004 | 0.035 | 0.059 | 0.020 | 180 | 6.48 |
| 2.2 | 0.003 | 0.351 | 0.005 | 0.036 | 0.085 | 0.019 | 240 | 8.69 |
| 2.4 | 0.004 | 0.422 | 0.009 | 0.046 | 0.110 | 0.021 | 302 | 11 |
| 2.6 | 0.006 | 0.509 | 0.014 | 0.062 | 0.135 | 0.025 | 351 | 12.8 |
| 2.8 | 0.006 | 0.476 | 0.012 | 0.057 | 0.140 | 0.020 | 364 | 13.3 |
| 3.0 | 0.005 | 0.402 | 0.009 | 0.047 | 0.131 | 0.014 | 353 | 12.7 |
| 3.2 | 0.005 | 0.374 | 0.008 | 0.040 | 0.135 | 0.012 | 343 | 12 |
| 3.4 | 0.005 | 0.352 | 0.009 | 0.029 | 0.145 | 0.010 | 336 | 11.4 |
| 3.6 | 0.005 | 0.324 | 0.009 | 0.021 | 0.146 | 0.009 | 323 | 10.8 |
| 3.8 | 0.004 | 0.270 | 0.009 | 0.016 | 0.127 | 0.007 | 310 | 10.4 |
| 4.0 | 0.005 | 0.295 | 0.014 | 0.019 | 0.137 | 0.008 | 309 | 10.4 |
| 4.2 | 0.006 | 0.294 | 0.016 | 0.019 | 0.138 | 0.009 | 307 | 10.4 |
| 4.4 | 0.004 | 0.235 | 0.013 | 0.015 | 0.116 | 0.008 | 319 | 10.9 |
| 4.6 | 0.005 | 0.295 | 0.019 | 0.022 | 0.150 | 0.010 | 383 | 13.1 |
| 4.8 | 0.007 | 0.449 | 0.026 | 0.035 | 0.240 | 0.014 | 451 | 15.3 |
| 5.0 | 0.005 | 0.398 | 0.016 | 0.026 | 0.231 | 0.011 | 417 | 14 |
| 5.2 | 0.002 | 0.195 | 0.007 | 0.009 | 0.118 | 0.004 | 289 | 9.71 |
| 5.4 | 0.001 | 0.090 | 0.015 | 0.002 | 0.042 | 0.002 | 193 | 6.8 |
| 5.6 | 0.002 | 0.140 | 0.032 | 0.005 | 0.064 | 0.003 | 213 | 7.78 |
| 5.8 | 0.003 | 0.241 | 0.044 | 0.011 | 0.134 | 0.005 | 309 | 11.1 |
| 6.0 | 0.004 | 0.313 | 0.040 | 0.014 | 0.210 | 0.006 | 388 | 13.5 |
| 6.2 | 0.003 | 0.268 | 0.026 | 0.009 | 0.199 | 0.004 | 381 | 12.9 |
| 6.4 | 0.001 | 0.173 | 0.017 | 0.003 | 0.139 | 0.002 | 311 | 10.4 |
| 6.6 | 0.000 | 0.156 | 0.016 | 0.001 | 0.129 | 0.001 | 220 | 7.27 |
| 6.8 | 0.000 | 0.052 | 0.005 | 0.000 | 0.044 | 0.000 | 119 | 3.91 |
| 7.0 | 0.000 | 0.004 | 0.000 | 0.000 | 0.003 | 0.000 | 41.4 | 1.35 |
| 16.6 | 0.001 | 0.000 | 0.000 | 0.000 | 0.000 | 0.000 | 34.8 | 0.877 |
| 16.8 | 0.029 | 0.000 | 0.000 | 0.003 | 0.001 | 0.001 | 159 | 4.01 |
| 17.0 | 0.261 | 0.001 | 0.002 | 0.028 | 0.008 | 0.011 | 441 | 11.1 |
| 17.2 | 0.731 | 0.003 | 0.008 | 0.073 | 0.032 | 0.030 | 770 | 19.3 |
| 17.4 | 0.818 | 0.004 | 0.010 | 0.075 | 0.048 | 0.031 | 919 | 22.9 |
| 17.6 | 0.546 | 0.003 | 0.008 | 0.039 | 0.056 | 0.016 | 903 | 22.3 |
| 17.8 | 0.662 | 0.004 | 0.011 | 0.035 | 0.091 | 0.014 | 890 | 21.8 |
| 18.0 | 0.633 | 0.003 | 0.013 | 0.026 | 0.098 | 0.011 | 858 | 20.9 |
| 18.2 | 0.524 | 0.003 | 0.019 | 0.015 | 0.082 | 0.007 | 756 | 18.5 |
| 18.4 | 0.433 | 0.002 | 0.032 | 0.010 | 0.049 | 0.006 | 623 | 15.5 |
| 18.6 | 0.379 | 0.002 | 0.040 | 0.007 | 0.030 | 0.005 | 484 | 12.2 |
| 18.8 | 0.250 | 0.001 | 0.032 | 0.004 | 0.014 | 0.003 | 329 | 8.42 |
| 19.0 | 0.106 | 0.000 | 0.016 | 0.001 | 0.003 | 0.001 | 175 | 4.55 |
| 19.2 | 0.025 | 0.000 | 0.004 | 0.000 | 0.000 | 0.000 | 69 | 1.8 |
| 19.4 | 0.002 | 0.000 | 0.000 | 0.000 | 0.000 | 0.000 | 18.9 | 0.499 |

The peaks at 1.5 keV are below. A peak's place in LAK is the energy that has the same share of the electrons above it.

| Phase | Binding energy (eV) | In LAK (eV) | Height (b/eV per atom) | Made of |
| --- | --- | --- | --- | --- |
| WO3 | 1.1 ± <0.1 | 1.1 | 139 | O p 42%, W d 41%, W p 11% |
| WO3 | 2.8 ± <0.1 | 2.8 | 364 | W d 67%, W p 18%, O p 10% |
| WO3 | 4.8 ± <0.1 | 4.8 | 451 | W d 81% |
| WO3 | 6.1 ± 0.1 | 6.2 | 395 | W d 84% |
| WO3 | 17.5 ± 0.5 | 18.0 | 919 | O s 81%, W d 11% |

### Al2ZnO4, a competing phase

In r²SCAN, on a 6×6×6 mesh, the highest filled level is at 5.4701 eV. The settings and the last cycles are below, and then, as a sample of VASP's projections, those of the highest filled band at the first k-point. The atoms are 8 O, 4 Al, 2 Zn, in that order.

```
ENCUT = 500
ISMEAR = 0
SIGMA = 0.03
METAGGA = R2SCAN
LORBIT = 1
RWIGS = 0.85 1.21 1.22

       N       E                     dE             d eps       ncg     rms          rms(c)
DAV:   6    -0.133616584437E+03   -0.14326E-03   -0.22456E-04  3328   0.163E-01    0.494E-02
DAV:   7    -0.133616583175E+03    0.12623E-05   -0.10179E-05  1824   0.651E-02
   1 F= -.13361658E+03 E0= -.13361658E+03  d E =-.273157E-19

band    42 # energy    5.47005343 # occ.  2.00000000
ion      s     py     pz     px    dxy    dyz    dz2    dxz  x2-y2    tot
    1  0.000  0.027  0.000  0.026  0.000  0.000  0.000  0.000  0.000  0.053
    2  0.000  0.050  0.003  0.049  0.000  0.000  0.000  0.000  0.000  0.102
    3  0.000  0.027  0.000  0.026  0.000  0.000  0.000  0.000  0.000  0.053
    4  0.000  0.050  0.004  0.049  0.000  0.000  0.000  0.000  0.000  0.103
    5  0.000  0.027  0.000  0.026  0.000  0.000  0.000  0.000  0.000  0.053
    6  0.000  0.050  0.004  0.049  0.000  0.000  0.000  0.000  0.000  0.103
    7  0.000  0.027  0.000  0.026  0.000  0.000  0.000  0.000  0.000  0.053
    8  0.000  0.050  0.003  0.049  0.000  0.000  0.000  0.000  0.000  0.102
    9  0.000  0.002  0.000  0.002  0.000  0.000  0.000  0.000  0.000  0.004
   10  0.000  0.003  0.000  0.003  0.000  0.000  0.000  0.000  0.000  0.006
   11  0.000  0.003  0.000  0.003  0.000  0.000  0.000  0.000  0.000  0.006
   12  0.000  0.002  0.000  0.002  0.000  0.000  0.000  0.000  0.000  0.004
   13  0.000  0.005  0.000  0.005  0.000  0.040  0.000  0.041  0.000  0.091
   14  0.000  0.005  0.000  0.005  0.000  0.040  0.000  0.041  0.000  0.091
tot    0.000  0.328  0.015  0.319  0.000  0.080  0.000  0.082  0.000  0.824
```

In LAK, on a 6×6×6 mesh, the highest filled level is at 5.6336 eV. The settings and the last cycles are below, and then, as a sample of VASP's projections, those of the highest filled band at the first k-point. The atoms are 8 O, 4 Al, 2 Zn, in that order.

```
ENCUT = 500
ISMEAR = 0
SIGMA = 0.03
METAGGA = LAK
LORBIT = 1
RWIGS = 0.85 1.21 1.22

       N       E                     dE             d eps       ncg     rms          rms(c)
DAV:   6    -0.608056100112E+02   -0.45289E-04   -0.12728E-04  3344   0.109E-01    0.429E-02
DAV:   7    -0.608056178454E+02   -0.78342E-05   -0.20570E-05  2176   0.122E-01
   1 F= -.60805618E+02 E0= -.60805618E+02  d E =-.316594E-21

band    42 # energy    5.63361908 # occ.  2.00000000
ion      s     py     pz     px    dxy    dyz    dz2    dxz  x2-y2    tot
    1  0.000  0.027  0.066  0.027  0.000  0.000  0.000  0.000  0.000  0.119
    2  0.000  0.003  0.049  0.016  0.000  0.000  0.000  0.000  0.000  0.069
    3  0.000  0.009  0.034  0.009  0.000  0.000  0.000  0.000  0.000  0.052
    4  0.000  0.016  0.049  0.003  0.000  0.000  0.000  0.000  0.000  0.069
    5  0.000  0.009  0.034  0.009  0.000  0.000  0.000  0.000  0.000  0.052
    6  0.000  0.016  0.049  0.003  0.000  0.000  0.000  0.000  0.000  0.069
    7  0.000  0.027  0.066  0.027  0.000  0.000  0.000  0.000  0.000  0.119
    8  0.000  0.003  0.049  0.016  0.000  0.000  0.000  0.000  0.000  0.069
    9  0.000  0.001  0.003  0.001  0.000  0.000  0.000  0.000  0.000  0.004
   10  0.000  0.001  0.003  0.000  0.000  0.000  0.000  0.000  0.000  0.005
   11  0.000  0.000  0.003  0.001  0.000  0.000  0.000  0.000  0.000  0.005
   12  0.000  0.001  0.004  0.001  0.000  0.000  0.000  0.000  0.000  0.006
   13  0.000  0.002  0.006  0.002  0.056  0.014  0.000  0.014  0.000  0.094
   14  0.000  0.002  0.006  0.002  0.056  0.014  0.000  0.014  0.000  0.094
tot    0.000  0.117  0.421  0.116  0.112  0.028  0.000  0.028  0.000  0.823
```

The filled states of r²SCAN, per eV and atom, summed from VASP's projections with a Gaussian of standard deviation 0.15 eV, and the two spectra in barns per eV and atom, are below. Rows with next to no filled states are left out.

| Binding energy (eV) | O s | O p | Al s | Al p | Al d | Zn s | Zn p | Zn d | At 1.5 keV | At 6 keV |
| --- | --- | --- | --- | --- | --- | --- | --- | --- | --- | --- |
| -0.4 | 0.000 | 0.001 | 0.000 | 0.000 | 0.000 | 0.000 | 0.000 | 0.000 | 4.42 | 0.0271 |
| -0.2 | 0.000 | 0.016 | 0.000 | 0.000 | 0.000 | 0.000 | 0.000 | 0.004 | 18.8 | 0.117 |
| 0.0 | 0.000 | 0.099 | 0.000 | 0.003 | 0.001 | 0.000 | 0.003 | 0.025 | 53.7 | 0.342 |
| 0.2 | 0.000 | 0.254 | 0.000 | 0.007 | 0.006 | 0.000 | 0.010 | 0.065 | 111 | 0.721 |
| 0.4 | 0.001 | 0.430 | 0.001 | 0.010 | 0.016 | 0.001 | 0.019 | 0.125 | 172 | 1.13 |
| 0.6 | 0.002 | 0.511 | 0.001 | 0.012 | 0.022 | 0.001 | 0.025 | 0.166 | 198 | 1.31 |
| 0.8 | 0.001 | 0.338 | 0.001 | 0.009 | 0.016 | 0.001 | 0.016 | 0.111 | 177 | 1.18 |
| 1.0 | 0.001 | 0.321 | 0.001 | 0.008 | 0.022 | 0.002 | 0.008 | 0.073 | 160 | 1.09 |
| 1.2 | 0.003 | 0.589 | 0.002 | 0.019 | 0.043 | 0.004 | 0.007 | 0.107 | 178 | 1.24 |
| 1.4 | 0.004 | 0.746 | 0.002 | 0.035 | 0.047 | 0.006 | 0.011 | 0.131 | 198 | 1.44 |
| 1.6 | 0.003 | 0.637 | 0.002 | 0.036 | 0.035 | 0.006 | 0.012 | 0.108 | 189 | 1.45 |
| 1.8 | 0.003 | 0.436 | 0.003 | 0.028 | 0.021 | 0.007 | 0.010 | 0.079 | 166 | 1.38 |
| 2.0 | 0.004 | 0.333 | 0.005 | 0.024 | 0.014 | 0.007 | 0.009 | 0.087 | 161 | 1.36 |
| 2.2 | 0.005 | 0.298 | 0.005 | 0.026 | 0.013 | 0.006 | 0.007 | 0.107 | 180 | 1.43 |
| 2.4 | 0.007 | 0.311 | 0.008 | 0.035 | 0.012 | 0.003 | 0.007 | 0.147 | 219 | 1.59 |
| 2.6 | 0.008 | 0.357 | 0.011 | 0.043 | 0.013 | 0.002 | 0.009 | 0.202 | 258 | 1.76 |
| 2.8 | 0.006 | 0.284 | 0.009 | 0.036 | 0.011 | 0.002 | 0.006 | 0.205 | 286 | 1.86 |
| 3.0 | 0.005 | 0.233 | 0.010 | 0.031 | 0.009 | 0.003 | 0.004 | 0.240 | 319 | 2 |
| 3.2 | 0.004 | 0.214 | 0.012 | 0.030 | 0.008 | 0.003 | 0.004 | 0.318 | 350 | 2.18 |
| 3.4 | 0.004 | 0.172 | 0.012 | 0.022 | 0.006 | 0.004 | 0.003 | 0.297 | 358 | 2.34 |
| 3.6 | 0.006 | 0.177 | 0.014 | 0.016 | 0.006 | 0.010 | 0.004 | 0.242 | 385 | 2.68 |
| 3.8 | 0.008 | 0.211 | 0.015 | 0.016 | 0.008 | 0.014 | 0.005 | 0.343 | 497 | 3.4 |
| 4.0 | 0.007 | 0.239 | 0.010 | 0.019 | 0.010 | 0.015 | 0.006 | 0.625 | 659 | 4.23 |
| 4.2 | 0.006 | 0.260 | 0.005 | 0.020 | 0.012 | 0.017 | 0.006 | 0.702 | 751 | 4.6 |
| 4.4 | 0.005 | 0.263 | 0.003 | 0.022 | 0.012 | 0.013 | 0.006 | 0.659 | 725 | 4.33 |
| 4.6 | 0.003 | 0.250 | 0.005 | 0.023 | 0.010 | 0.009 | 0.005 | 0.565 | 595 | 3.58 |
| 4.8 | 0.003 | 0.201 | 0.008 | 0.025 | 0.008 | 0.008 | 0.003 | 0.288 | 416 | 2.64 |
| 5.0 | 0.003 | 0.214 | 0.011 | 0.035 | 0.007 | 0.006 | 0.003 | 0.174 | 278 | 1.97 |
| 5.2 | 0.003 | 0.211 | 0.016 | 0.034 | 0.006 | 0.006 | 0.002 | 0.138 | 215 | 1.8 |
| 5.4 | 0.004 | 0.214 | 0.037 | 0.025 | 0.005 | 0.005 | 0.002 | 0.113 | 202 | 2.04 |
| 5.6 | 0.006 | 0.256 | 0.067 | 0.017 | 0.006 | 0.004 | 0.003 | 0.116 | 222 | 2.56 |
| 5.8 | 0.011 | 0.324 | 0.080 | 0.019 | 0.009 | 0.007 | 0.008 | 0.141 | 247 | 3.04 |
| 6.0 | 0.014 | 0.363 | 0.063 | 0.027 | 0.012 | 0.018 | 0.013 | 0.159 | 231 | 2.99 |
| 6.2 | 0.008 | 0.200 | 0.031 | 0.014 | 0.008 | 0.015 | 0.007 | 0.073 | 157 | 2.2 |
| 6.4 | 0.002 | 0.064 | 0.010 | 0.003 | 0.004 | 0.009 | 0.002 | 0.015 | 74.7 | 1.2 |
| 6.6 | 0.001 | 0.023 | 0.003 | 0.000 | 0.002 | 0.005 | 0.000 | 0.003 | 26.6 | 0.528 |
| 6.8 | 0.000 | 0.007 | 0.001 | 0.000 | 0.001 | 0.002 | 0.000 | 0.000 | 8.07 | 0.203 |
| 7.0 | 0.000 | 0.001 | 0.000 | 0.000 | 0.000 | 0.000 | 0.000 | 0.000 | 2.1 | 0.0621 |
| 17.2 | 0.002 | 0.000 | 0.000 | 0.000 | 0.000 | 0.000 | 0.000 | 0.000 | 56.7 | 1.11 |
| 17.4 | 0.066 | 0.000 | 0.000 | 0.001 | 0.003 | 0.000 | 0.001 | 0.001 | 226 | 4.42 |
| 17.6 | 0.483 | 0.000 | 0.002 | 0.010 | 0.019 | 0.002 | 0.004 | 0.005 | 534 | 10.4 |
| 17.8 | 0.905 | 0.001 | 0.005 | 0.025 | 0.030 | 0.004 | 0.008 | 0.009 | 792 | 15.5 |
| 18.0 | 0.806 | 0.001 | 0.006 | 0.032 | 0.017 | 0.004 | 0.007 | 0.007 | 801 | 15.7 |
| 18.2 | 0.541 | 0.001 | 0.006 | 0.026 | 0.007 | 0.005 | 0.004 | 0.004 | 599 | 11.8 |
| 18.4 | 0.254 | 0.001 | 0.004 | 0.013 | 0.002 | 0.004 | 0.001 | 0.001 | 347 | 6.86 |
| 18.6 | 0.068 | 0.000 | 0.001 | 0.004 | 0.000 | 0.001 | 0.000 | 0.000 | 179 | 3.55 |
| 18.8 | 0.088 | 0.001 | 0.003 | 0.007 | 0.000 | 0.001 | 0.000 | 0.000 | 138 | 2.74 |
| 19.0 | 0.164 | 0.002 | 0.009 | 0.011 | 0.000 | 0.001 | 0.001 | 0.001 | 162 | 3.21 |
| 19.2 | 0.163 | 0.002 | 0.012 | 0.009 | 0.000 | 0.001 | 0.001 | 0.001 | 175 | 3.49 |
| 19.4 | 0.126 | 0.001 | 0.013 | 0.005 | 0.000 | 0.000 | 0.001 | 0.001 | 171 | 3.42 |
| 19.6 | 0.153 | 0.002 | 0.018 | 0.004 | 0.000 | 0.001 | 0.001 | 0.001 | 162 | 3.28 |
| 19.8 | 0.127 | 0.001 | 0.017 | 0.002 | 0.000 | 0.001 | 0.001 | 0.001 | 134 | 2.73 |
| 20.0 | 0.062 | 0.001 | 0.009 | 0.001 | 0.000 | 0.001 | 0.000 | 0.000 | 83.4 | 1.71 |
| 20.2 | 0.016 | 0.000 | 0.002 | 0.000 | 0.000 | 0.000 | 0.000 | 0.000 | 36.6 | 0.753 |
| 20.4 | 0.001 | 0.000 | 0.000 | 0.000 | 0.000 | 0.000 | 0.000 | 0.000 | 10.8 | 0.224 |

The peaks at 1.5 keV are below. A peak's place in LAK is the energy that has the same share of the electrons above it.

| Phase | Binding energy (eV) | In LAK (eV) | Height (b/eV per atom) | Made of |
| --- | --- | --- | --- | --- |
| Al2ZnO4 | 4.3 ± 0.1 | 4.2 | 753 | Zn d 93% |
| Al2ZnO4 | 17.9 ± 0.5 | 18.4 | 831 | O s 97% |

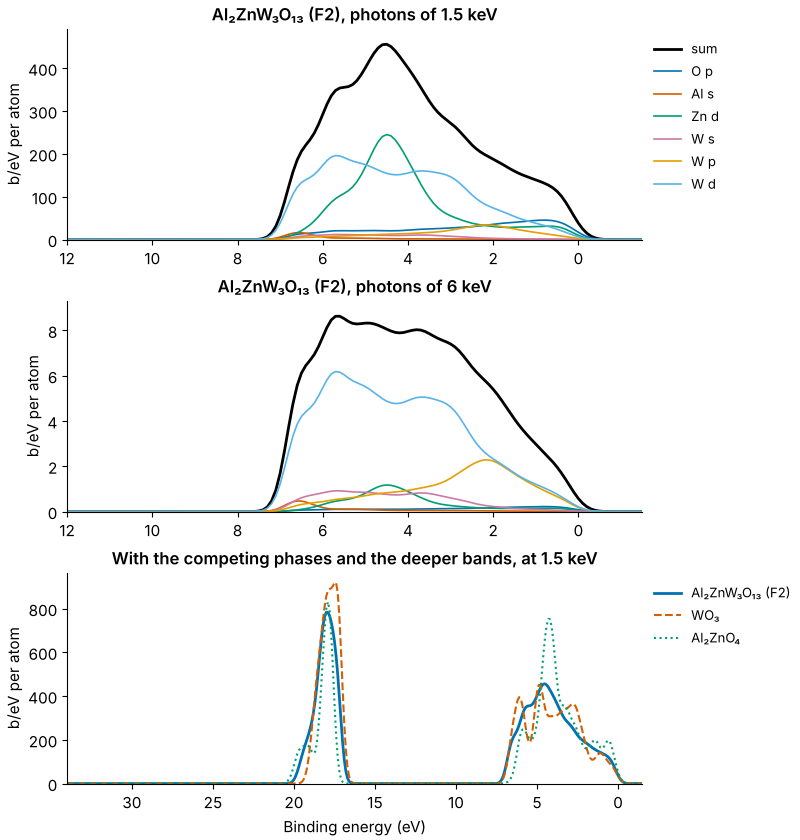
The valence photoemission of Al2ZnW3O13 (F2) in r²SCAN without spin–orbit coupling, by orbital at two photon energies, and beside its competing phases. Each crystal's energies are counted from its own valence top, or Fermi level if it has no gap, and lines are drawn 0.6 eV wide. The first two panels are scaled to the upper band, so a deeper peak may run off them.

### Wall times

Each is the whole time from the start to the converged result. Like runs can differ several times over from one machine to another.

```
VASP, r²SCAN, valence states, Al2ZnW3O13 (F2-1), 38 atoms, 500 eV, 5×4×3 k-points: 11.2 min on 16 virtual CPU cores (AMD EPYC)
VASP, LAK, valence states, Al2ZnW3O13 (F2-1), 38 atoms, 500 eV, 5×4×3 k-points: 7.2 min on 16 virtual CPU cores (AMD EPYC)
VASP, r²SCAN, valence states, WO3, 32 atoms, 500 eV, 4×4×4 k-points: 7.9 min on 16 virtual CPU cores (AMD EPYC)
VASP, LAK, valence states, WO3, 32 atoms, 500 eV, 4×4×4 k-points: 7.5 min on 16 virtual CPU cores (AMD EPYC)
VASP, r²SCAN, valence states, Al2ZnO4, 14 atoms, 500 eV, 6×6×6 k-points: 2.6 min on 16 virtual CPU cores (AMD EPYC)
VASP, LAK, valence states, Al2ZnO4, 14 atoms, 500 eV, 6×6×6 k-points: 0.87 min on 16 virtual CPU cores (AMD EPYC)
```

## X-ray absorption at the K edges of Al2ZnW3O13, polymorph F2

At a K edge an X-ray lifts a 1s electron into the empty states that have p character at the same atom. The edge's place follows the atom's charge, and its shape the neighbours' arrangement, so it is a fingerprint of the site that needs no long-range order. An electron-loss spectrum at small angles has the same shape.

The hole pulls those states down, so it is put in. For each absorbing site a supercell is converged in r²SCAN at a cutoff of 450 eV, with the atoms held and one electron taken from that atom's 1s shell. With that density held, many more bands are found on a mesh at least as fine, and VASP sums the dipole transitions into the imaginary permittivity ε₂. It prints that multiplied by the factor CH_AMPLIFICATION, and the cross-section is σ = ωε₂V/c, with V the supercell's volume.

A transition's energy is the cost of making the hole, plus the empty level's own energy, which in a metal is counted from the Fermi level. That holds a constant of the absorber's PAW file, so only differences between crystals have meaning. The absorbing atom can have a fuller PAW file than the others, with its hole or without, so one supercell's energy and count of electrons can differ from one absorbing element to the next. The holes are made on sites that are picked to differ in the ground state's core levels and in neighbours, and each stands for the sites that are most like it in both. Quadrupole transitions, spin–orbit coupling, vibrations, multiplets and the hole's lifetime are left out.

Ordering of polymorph F2: F2-1, P1, 38 atoms, standing for orderings with 100% of the polymorph's weight at 300 K.

For reference, WO3 and Al2ZnO4 are relaxed in the same way and put through the same calculation. They made up the lowest mixture of competing phases at 0 K in the learned potential of the structure search. DFT may favour another mixture, so a sample that split could hold other phases, with other spectra.

### Al2ZnW3O13, polymorph F2, ordering F2-1

Within 0.02 Å its space group is P1, and its cell of 38 atoms has these vectors in Å, which fix x, y and z: a₁ = (7.2772, -0.0052, -0.0030); a₂ = (3.5904, 6.4553, -0.0008); a₃ = (1.4222, 0.8243, 9.2155). Each atom's number in VASP's tables for this cell (a supercell has its own), its site and its fractional coordinates are:

(This output is printed above, under “Field gradients at the nuclei of Al2ZnW3O13, polymorph F2”.)

(This table is printed above, under “Field gradients at the nuclei of Al2ZnW3O13, polymorph F2”.)

Its holes are made in a supercell of 114 atoms, in which a hole's images lie at least 11.0 Å away. The electron leaves the cell, whose charge a uniform background cancels.

With this electronic permittivity, from r²SCAN for independent particles, the images' energy is 0.391 eV.

```
  frequency dependent      REAL DIELECTRIC FUNCTION (independent particle, no local field effects) density-density
     E(ev)        X           Y           Z
  ------------------------------------------------
    0.000000    4.782716    4.727348    5.069574
```

Only the diagonal is shown and used.

A hole in O15's 1s shell, on a 2×2×2 mesh. The settings with the hole are below, and then the last cycles without it and with it.

(This output is printed above, under “Core-level photoemission of Al2ZnW3O13, polymorph F2”.)

The transitions use 1200 bands on a 3×3×3 mesh, and are amplified 10000 times. These are VASP's rows round the strongest, with the energy in eV on its own scale and ε₂ along xx, yy and zz, cut of the off-diagonal columns, which aren't used:

```
    523.131776562222      0.000000191440      0.000000003564      0.000000372861
    523.163418511950      0.000017368371      0.000000322470      0.000033812212
    523.195060461677      0.000728115675      0.000013457422      0.001416499741
    523.226702411404      0.014234603860      0.000261310276      0.027666537454
    523.258344361132      0.130926447174      0.002381932653      0.254174947330
    523.289986310859      0.570059701842      0.010261634742      1.105255430772
    523.321628260586      1.176640999235      0.020945820244      2.278355701494
    523.353270210314      1.146939356211      0.020202637765      2.218229817498
    523.384912160041      0.523940073306      0.009144746089      1.012333140767
    523.416554109768      0.111145030216      0.001925517796      0.214586814676
    523.448196059496      0.010854550833      0.000186958923      0.020945045309
    523.479838009223      0.000484591101      0.000008309454      0.000934692662
    523.511479958950      0.000009837933      0.000000168311      0.000018969950
```

In the strongest row the mean of xx, yy and zz is 1.16, so before any further broadening σ = 523.3 eV × (1.16/10000) × 1299 Å³/(ħc = 1973.3 eV Å) = 3.99 Mb, as 1 Å² is 100 Mb. The table's scale differs from the bands' by a constant, and on theirs that row is at 8.62 eV.

With the PAW file's arbitrary constant, the hole changes the energy by (-1935.875) − (-1804.877) = -130.998 eV, and the lowest empty level is at 5.554 eV. So on the scale with that constant, which isn't the photon's energy, the transitions begin at -125.443 eV. This site stands for O6, O10, O13, O15, O16.

A hole in O18's 1s shell, on a 2×2×2 mesh. The settings with the hole are below, and then the last cycles without it and with it.

(This output is printed above, under “Core-level photoemission of Al2ZnW3O13, polymorph F2”.)

The transitions use 1200 bands on a 3×3×3 mesh, and are amplified 10000 times. These are VASP's rows round the strongest, with the energy in eV on its own scale and ε₂ along xx, yy and zz, cut of the off-diagonal columns, which aren't used:

```
    523.390095256102      0.000005361915      0.000002052172      0.000004948753
    523.421806658067      0.000280768217      0.000105588932      0.000260033761
    523.453518060032      0.007155264038      0.002644548269      0.006650351050
    523.485229461997      0.088765868499      0.032308702398      0.082778173272
    523.516940863962      0.532602187615      0.191506106802      0.498134412095
    523.548652265927      1.530498518197      0.545377197337      1.434894120489
    523.580363667892      2.085985351591      0.738524195695      1.959229959924
    523.612075069857      1.338212776627      0.471533324439      1.258403518421
    523.643786471822      0.402303164259      0.141181785262      0.378568371122
    523.675497873787      0.058839235739      0.020210275153      0.055716446180
    523.707209275752      0.013425029017      0.003192720514      0.014044648583
    523.738920677717      0.017487595129      0.003440536540      0.018993125318
    523.770632079682      0.014254971358      0.002809584445      0.015674223384
```

In the strongest row the mean of xx, yy and zz is 1.59, so before any further broadening σ = 523.6 eV × (1.59/10000) × 1299 Å³/(ħc = 1973.3 eV Å) = 5.5 Mb, as 1 Å² is 100 Mb. The table's scale differs from the bands' by a constant, and on theirs that row is at 8.88 eV.

With the PAW file's arbitrary constant, the hole changes the energy by (-1935.613) − (-1804.879) = -130.733 eV, and the lowest empty level is at 4.982 eV. So on the scale with that constant, which isn't the photon's energy, the transitions begin at -125.751 eV. This site stands for O1, O2, O3, O4, O5, O12, O14, O17, O18, O20, O23.

A hole in O21's 1s shell, on a 2×2×2 mesh. The settings with the hole are below, and then the last cycles without it and with it.

(This output is printed above, under “Core-level photoemission of Al2ZnW3O13, polymorph F2”.)

The transitions use 1200 bands on a 3×3×3 mesh, and are amplified 10000 times. These are VASP's rows round the strongest, with the energy in eV on its own scale and ε₂ along xx, yy and zz, cut of the off-diagonal columns, which aren't used:

```
    519.321307562532      0.000006376985      0.000012772706      0.000003488201
    519.353049351912      0.000394238145      0.000789632030      0.000215663354
    519.384791141292      0.010895793931      0.021823460880      0.005960855397
    519.416532930672      0.134625043845      0.269643085251      0.073655979647
    519.448274720052      0.743650956924      1.489468479949      0.406896717259
    519.480016509431      1.836530145088      3.678400772236      1.004954584080
    519.511758298811      2.027783887922      4.061453851092      1.109695431304
    519.543500088191      1.001033674164      2.004968147993      0.547854190862
    519.575241877571      0.220946678837      0.442532599628      0.120931197281
    519.606983666951      0.021804492807      0.043671976349      0.011935258418
    519.638725456331      0.000962125481      0.001927026578      0.000526687355
    519.670467245710      0.000018982424      0.000038019539      0.000010392225
    519.702209035090      0.000000167460      0.000000335403      0.000000091686
```

In the strongest row the mean of xx, yy and zz is 2.4, so before any further broadening σ = 519.5 eV × (2.4/10000) × 1299 Å³/(ħc = 1973.3 eV Å) = 8.21 Mb, as 1 Å² is 100 Mb. The table's scale differs from the bands' by a constant, and on theirs that row is at 4.81 eV.

With the PAW file's arbitrary constant, the hole changes the energy by (-1935.392) − (-1804.887) = -130.504 eV, and the lowest empty level is at 4.794 eV. So on the scale with that constant, which isn't the photon's energy, the transitions begin at -125.710 eV. This site stands for O19, O21, O22, O24.

A hole in O25's 1s shell, on a 2×2×2 mesh. The settings with the hole are below, and then the last cycles without it and with it.

(This output is printed above, under “Core-level photoemission of Al2ZnW3O13, polymorph F2”.)

The transitions use 1200 bands on a 3×3×3 mesh, and are amplified 10000 times. These are VASP's rows round the strongest, with the energy in eV on its own scale and ε₂ along xx, yy and zz, cut of the off-diagonal columns, which aren't used:

```
    523.805652078142      0.246361480645      0.694457196752      0.003028058536
    523.837298936214      0.332305600303      1.128638230962      0.006087997107
    523.868945794286      0.311476563609      1.420652345742      0.008451463609
    523.900592652358      0.219935118002      1.260573927670      0.008264551045
    523.932239510430      0.233016313957      1.312815405187      0.013277921594
    523.963886368502      0.593615106168      2.551517523880      0.033259576126
    523.995533226574      1.119884405564      3.700386450020      0.053551471159
    524.027180084646      1.237877172570      2.955822850453      0.048541913138
    524.058826942718      1.202795483499      1.376245964105      0.031426780879
    524.090473800789      1.496043187026      0.589998407711      0.026545259282
    524.122120658861      1.632211238378      0.491994688991      0.024589720869
    524.153767516933      1.785036412192      0.746543029292      0.021628077181
    524.185414375005      2.267870658957      1.105900445463      0.025265672096
```

In the strongest row the mean of xx, yy and zz is 1.62, so before any further broadening σ = 524.0 eV × (1.62/10000) × 1299 Å³/(ħc = 1973.3 eV Å) = 5.61 Mb, as 1 Å² is 100 Mb. The table's scale differs from the bands' by a constant, and on theirs that row is at 9.29 eV.

With the PAW file's arbitrary constant, the hole changes the energy by (-1935.591) − (-1804.890) = -130.700 eV, and the lowest empty level is at 5.318 eV. So on the scale with that constant, which isn't the photon's energy, the transitions begin at -125.382 eV. This site stands for O7, O8, O9, O11, O25, O26.

A hole in Al1's 1s shell, on a 2×2×2 mesh. The settings with the hole are below, and then the last cycles without it and with it.

```
ENCUT = 450
LREAL = Auto
NBANDS = 436
ISMEAR = 0
SIGMA = 0.03
NELECT = 836.0
METAGGA = R2SCAN
ICORELEVEL = 2
CLNT = 2
CLN = 1
CLL = 0
CLZ = 1

       N       E                     dE             d eps       ncg     rms          rms(c)
DAV:  11    -0.180483332642E+04    0.20278E-03   -0.41758E-04  6105   0.495E-02    0.332E-02
DAV:  12    -0.180483327108E+04    0.55332E-04   -0.10344E-04  4320   0.304E-02
   1 F= -.18048333E+04 E0= -.18048333E+04  d E =-.201613E-29
the core state eigenenergies are
  79-  1s  -1525.4586

       N       E                     dE             d eps       ncg     rms          rms(c)
DAV:  71    -0.219437184889E+04    0.10256E-02   -0.23710E-03 10860   0.273E-01    0.157E+00
DAV:  72    -0.219437181911E+04    0.29785E-04   -0.10149E-03  7635   0.102E-01
   1 F= -.21943718E+04 E0= -.21943718E+04  d E =-.111758E-38
```

The transitions use 1200 bands on a 3×3×3 mesh, and are amplified 90000 times. These are VASP's rows round the strongest, with the energy in eV on its own scale and ε₂ along xx, yy and zz, cut of the off-diagonal columns, which aren't used:

```
   1526.325209276025      0.630768666760      0.567400104848      0.386212954603
   1526.360787420970      0.617691159506      0.654698867950      0.390688316497
   1526.396365565914      0.756186223795      0.896059970168      0.428815332211
   1526.431943710859      0.875305919101      0.998477868118      0.435774664602
   1526.467521855803      0.862323022603      0.869883444366      0.329900669497
   1526.503100000748      1.020949280245      0.925947035798      0.271333633982
   1526.538678145693      1.215066502877      1.035427175674      0.299165084608
   1526.574256290637      1.129622514375      0.847317160667      0.323329288978
   1526.609834435582      1.044927174935      0.605255417211      0.318591533283
   1526.645412580526      1.091938282890      0.542060690001      0.273064194492
   1526.680990725471      0.908931800598      0.518813310581      0.218184206389
   1526.716568870415      0.615711167891      0.403278833258      0.196823564262
   1526.752147015360      0.537072492151      0.337904100795      0.207497323485
```

In the strongest row the mean of xx, yy and zz is 0.85, so before any further broadening σ = 1526.5 eV × (0.85/90000) × 1299 Å³/(ħc = 1973.3 eV Å) = 0.949 Mb, as 1 Å² is 100 Mb. The table's scale differs from the bands' by a constant, and on theirs that row is at 15.00 eV.

With the PAW file's arbitrary constant, the hole changes the energy by (-2194.372) − (-1804.833) = -389.539 eV, and the lowest empty level is at 5.834 eV. So on the scale with that constant, which isn't the photon's energy, the transitions begin at -383.704 eV. This site stands for Al1.

A hole in Al2's 1s shell, on a 2×2×2 mesh. The settings with the hole are below, and then the last cycles without it and with it.

```
ENCUT = 450
LREAL = Auto
NBANDS = 436
ISMEAR = 0
SIGMA = 0.03
NELECT = 836.0
METAGGA = R2SCAN
ICORELEVEL = 2
CLNT = 2
CLN = 1
CLL = 0
CLZ = 1

       N       E                     dE             d eps       ncg     rms          rms(c)
DAV:  10    -0.180483706043E+04   -0.32420E-04   -0.13624E-03  9570   0.131E-01    0.949E-02
DAV:  11    -0.180483700931E+04    0.51126E-04   -0.19098E-04  4995   0.745E-02
   1 F= -.18048370E+04 E0= -.18048370E+04  d E =-.156701E-21
the core state eigenenergies are
  79-  1s  -1525.7621

       N       E                     dE             d eps       ncg     rms          rms(c)
DAV:   5    -0.219407709256E+04   -0.21761E-03   -0.53034E-05  4365   0.424E-02    0.684E-01
DAV:   6    -0.219407704191E+04    0.50650E-04   -0.26564E-05  4320   0.278E-02
   1 F= -.21940770E+04 E0= -.21940770E+04  d E =-.240968E-38
```

The transitions use 1200 bands on a 3×3×3 mesh, and are amplified 90000 times. These are VASP's rows round the strongest, with the energy in eV on its own scale and ε₂ along xx, yy and zz, cut of the off-diagonal columns, which aren't used:

```
   1525.448557777541      1.172950272182      0.636081157065      0.239452779110
   1525.484161706903      0.908137504340      0.471161495220      0.186642563419
   1525.519765636266      0.814854989225      0.557457200580      0.217640192037
   1525.555369565628      0.962600158536      0.836612151477      0.306778924823
   1525.590973494990      1.036143825155      0.954202559522      0.436543514162
   1525.626577424352      0.953490829903      0.977963510480      0.617491915974
   1525.662181353714      0.979046118941      0.952274393413      0.754303772031
   1525.697785283076      0.867051482654      0.726412393405      0.711494797340
   1525.733389212439      0.618227049494      0.540390907595      0.699910237959
   1525.768993141801      0.527477946613      0.562783181690      0.848130213829
   1525.804597071163      0.613570600999      0.563615092303      1.039454474020
   1525.840201000525      0.675798169928      0.473082719780      1.145643524242
   1525.875804929887      0.611998283705      0.434636299031      1.079968755918
```

In the strongest row the mean of xx, yy and zz is 0.895, so before any further broadening σ = 1525.7 eV × (0.895/90000) × 1299 Å³/(ħc = 1973.3 eV Å) = 0.999 Mb, as 1 Å² is 100 Mb. The table's scale differs from the bands' by a constant, and on theirs that row is at 14.12 eV.

With the PAW file's arbitrary constant, the hole changes the energy by (-2194.077) − (-1804.837) = -389.240 eV, and the lowest empty level is at 5.838 eV. So on the scale with that constant, which isn't the photon's energy, the transitions begin at -383.402 eV. This site stands for Al2.

A hole in Al3's 1s shell, on a 2×2×2 mesh. The settings with the hole are below, and then the last cycles without it and with it.

```
ENCUT = 450
LREAL = Auto
NBANDS = 436
ISMEAR = 0
SIGMA = 0.03
NELECT = 836.0
METAGGA = R2SCAN
ICORELEVEL = 2
CLNT = 2
CLN = 1
CLL = 0
CLZ = 1

       N       E                     dE             d eps       ncg     rms          rms(c)
DAV:  11    -0.180482628057E+04   -0.11903E-03   -0.26808E-04  5310   0.405E-02    0.334E-02
DAV:  12    -0.180482628995E+04   -0.93816E-05   -0.14665E-04  4440   0.296E-02
   1 F= -.18048263E+04 E0= -.18048263E+04  d E =-.840395E-28
the core state eigenenergies are
  79-  1s  -1525.2313

       N       E                     dE             d eps       ncg     rms          rms(c)
DAV:   5    -0.219458585156E+04   -0.40074E-03   -0.79283E-05  4560   0.553E-02    0.604E-01
DAV:   6    -0.219458586357E+04   -0.12008E-04   -0.71462E-05  4320   0.129E-02
   1 F= -.21945859E+04 E0= -.21945859E+04  d E =-.280257E-39
```

The transitions use 1200 bands on a 3×3×3 mesh, and are amplified 90000 times. These are VASP's rows round the strongest, with the energy in eV on its own scale and ε₂ along xx, yy and zz, cut of the off-diagonal columns, which aren't used:

```
   1526.295594449671      0.356529002317      1.143119956936      0.290021506216
   1526.331158619702      0.269938774272      1.042020658983      0.273072937501
   1526.366722789733      0.200322571870      0.890776793714      0.220161413403
   1526.402286959765      0.205439205302      0.870453401550      0.209729015690
   1526.437851129795      0.224308315374      0.848934586165      0.237567567841
   1526.473415299827      0.260388549302      0.996427721619      0.284837712434
   1526.508979469858      0.294805617845      1.202616660849      0.300248891100
   1526.544543639889      0.286501586537      1.150187710885      0.301490646808
   1526.580107809920      0.266179160961      0.946909862791      0.344062600543
   1526.615671979951      0.247361560630      0.772064324097      0.353875110639
   1526.651236149982      0.209643695330      0.680520543075      0.252463469832
   1526.686800320013      0.211393435580      0.638189810110      0.166612761749
   1526.722364490044      0.327738516200      0.717595042853      0.183801749520
```

In the strongest row the mean of xx, yy and zz is 0.599, so before any further broadening σ = 1526.5 eV × (0.599/90000) × 1299 Å³/(ħc = 1973.3 eV Å) = 0.669 Mb, as 1 Å² is 100 Mb. The table's scale differs from the bands' by a constant, and on theirs that row is at 14.97 eV.

With the PAW file's arbitrary constant, the hole changes the energy by (-2194.586) − (-1804.826) = -389.760 eV, and the lowest empty level is at 5.755 eV. So on the scale with that constant, which isn't the photon's energy, the transitions begin at -384.004 eV. This site stands for Al3, Al4.

A hole in Zn1's 1s shell, on a 2×2×2 mesh. The settings with the hole are below, and then the last cycles without it and with it.

```
ENCUT = 450
LREAL = Auto
NBANDS = 432
ISMEAR = 0
SIGMA = 0.03
METAGGA = R2SCAN
ICORELEVEL = 2
CLNT = 3
CLN = 1
CLL = 0
CLZ = 1
NELECT = 828.0

       N       E                     dE             d eps       ncg     rms          rms(c)
DAV:   7    -0.180491543968E+04   -0.13204E-03   -0.29135E-03 10140   0.226E-01    0.900E-02
DAV:   8    -0.180491548669E+04   -0.47008E-04   -0.57985E-04  6360   0.814E-02
   1 F= -.18049155E+04 E0= -.18049155E+04  d E =-.349769E-15
the core state eigenenergies are
  91-  1s  -9579.4649  2s  -1169.5263  2p  -1016.4409  3s   -128.6568  3p    -82.0698

       N       E                     dE             d eps       ncg     rms          rms(c)
DAV:  14    -0.190441768268E+04    0.15591E-03   -0.18791E-03  8865   0.942E-02    0.599E-02
DAV:  15    -0.190441770602E+04   -0.23337E-04   -0.14771E-04  4560   0.655E-02
   1 F= -.19044177E+04 E0= -.19044177E+04  d E =-.684370E-27
```

The transitions use 1200 bands on a 3×3×3 mesh, and are amplified 4e+06 times. These are VASP's rows round the strongest, with the energy in eV on its own scale and ε₂ along xx, yy and zz, cut of the off-diagonal columns, which aren't used:

```
   9537.050402490639      0.222858625536      0.601684698406      0.308349410389
   9537.076201529182      0.219172353530      0.638579516647      0.324173836955
   9537.102000567726      0.217023437931      0.703690055467      0.374535259087
   9537.127799606269      0.226475498148      0.851187189630      0.410424803206
   9537.153598644813      0.280095382826      1.248329147987      0.415662379157
   9537.179397683356      0.375693244512      1.822525506279      0.423133238929
   9537.205196721899      0.439701481848      2.100592278490      0.434060221033
   9537.230995760443      0.447024105296      1.903623242365      0.449252866400
   9537.256794798986      0.464453676631      1.664217063501      0.494566664214
   9537.282593837530      0.495468926862      1.627314203622      0.548791585779
   9537.308392876073      0.485518744885      1.581671330765      0.565539395363
   9537.334191914617      0.439957981794      1.363787833498      0.516024057840
   9537.359990953160      0.413151345433      1.093953278150      0.431932265699
```

In the strongest row the mean of xx, yy and zz is 0.991, so before any further broadening σ = 9537.2 eV × (0.991/4e+06) × 1299 Å³/(ħc = 1973.3 eV Å) = 0.156 Mb, as 1 Å² is 100 Mb. The table's scale differs from the bands' by a constant, and on theirs that row is at 12.26 eV.

With the PAW file's arbitrary constant, the hole changes the energy by (-1904.418) − (-1804.915) = -99.502 eV, and the lowest empty level is at 5.831 eV. So on the scale with that constant, which isn't the photon's energy, the transitions begin at -93.671 eV. This site stands for Zn1.

A hole in Zn2's 1s shell, on a 2×2×2 mesh. The settings with the hole are below, and then the last cycles without it and with it.

```
ENCUT = 450
LREAL = Auto
NBANDS = 432
ISMEAR = 0
SIGMA = 0.03
METAGGA = R2SCAN
ICORELEVEL = 2
CLNT = 3
CLN = 1
CLL = 0
CLZ = 1
NELECT = 828.0

       N       E                     dE             d eps       ncg     rms          rms(c)
DAV:   7    -0.180491701192E+04   -0.11490E-03   -0.28979E-03  9975   0.243E-01    0.915E-02
DAV:   8    -0.180491707314E+04   -0.61221E-04   -0.77091E-04  7155   0.847E-02
   1 F= -.18049171E+04 E0= -.18049171E+04  d E =-.858760E-16
the core state eigenenergies are
  91-  1s  -9579.7879  2s  -1169.8967  2p  -1016.8089  3s   -128.9484  3p    -82.3573

       N       E                     dE             d eps       ncg     rms          rms(c)
DAV:  12    -0.190415966865E+04   -0.29842E-03   -0.38174E-03  9735   0.239E-01    0.933E-02
DAV:  13    -0.190415956667E+04    0.10198E-03   -0.82987E-04  7350   0.903E-02
   1 F= -.19041596E+04 E0= -.19041596E+04  d E =-.130346E-23
```

The transitions use 1200 bands on a 3×3×3 mesh, and are amplified 4e+06 times. These are VASP's rows round the strongest, with the energy in eV on its own scale and ε₂ along xx, yy and zz, cut of the off-diagonal columns, which aren't used:

```
   9533.602338466486      0.000735357364      0.000005017318      0.000044692386
   9533.628139131884      0.013991251420      0.000095240116      0.000850569032
   9533.653939797281      0.158422626911      0.001075412204      0.009634551687
   9533.679740462680      1.069046789739      0.007232638058      0.065046593505
   9533.705541128078      4.305923088825      0.029013037565      0.262160967772
   9533.731341793477     10.369120419233      0.069520953933      0.631806426686
   9533.757142458875     14.954164458073      0.099665612351      0.912039101575
   9533.782943124274     12.937493065013      0.085618287725      0.789908072147
   9533.808743789670      6.724506677639      0.044139424214      0.411072628918
   9533.834544455069      2.102398709647      0.013673590096      0.128690222966
   9533.860345120467      0.395675539030      0.002547656074      0.024252765243
   9533.886145785866      0.044834292376      0.000285629151      0.002751813427
   9533.911946451264      0.003057277054      0.000019267518      0.000187889028
```

In the strongest row the mean of xx, yy and zz is 5.32, so before any further broadening σ = 9533.8 eV × (5.32/4e+06) × 1299 Å³/(ħc = 1973.3 eV Å) = 0.835 Mb, as 1 Å² is 100 Mb. The table's scale differs from the bands' by a constant, and on theirs that row is at 8.81 eV.

With the PAW file's arbitrary constant, the hole changes the energy by (-1904.160) − (-1804.917) = -99.242 eV, and the lowest empty level is at 5.710 eV. So on the scale with that constant, which isn't the photon's energy, the transitions begin at -93.533 eV. This site stands for Zn2.

### WO3, a competing phase

Within 0.02 Å its space group is P-1, and its cell of 32 atoms has these vectors in Å, which fix x, y and z: a₁ = (7.3030, -0.0091, -0.0058); a₂ = (0.2105, 7.3732, -0.0044); a₃ = (0.2127, 0.2223, 7.6128). Each atom's number in VASP's tables for this cell (a supercell has its own), its site and its fractional coordinates are:

(This output is printed above, under “Field gradients at the nuclei of Al2ZnW3O13, polymorph F2”.)

(This table is printed above, under “Field gradients at the nuclei of Al2ZnW3O13, polymorph F2”.)

Its holes are made in a supercell of 64 atoms, in which a hole's images lie at least 10.2 Å away. The electron leaves the cell, whose charge a uniform background cancels.

With this electronic permittivity, from r²SCAN for independent particles, the images' energy is 0.368 eV.

(This output is printed above, under “Core-level photoemission of Al2ZnW3O13, polymorph F2”.)

A hole in O3's 1s shell, on a 2×3×2 mesh. The settings with the hole are below, and then the last cycles without it and with it.

(This output is printed above, under “Core-level photoemission of Al2ZnW3O13, polymorph F2”.)

The transitions use 720 bands on a 3×4×3 mesh, and are amplified 10000 times. These are VASP's rows round the strongest, with the energy in eV on its own scale and ε₂ along xx, yy and zz, cut of the off-diagonal columns, which aren't used:

```
    518.733676229411      2.318709653696      1.409720475588      0.067217332076
    518.765210383104      1.568079843721      1.703224892969      0.050519285564
    518.796744536798      0.765792109909      2.004973820829      0.035828278127
    518.828278690492      0.895822510147      2.282296987858      0.042772475276
    518.859812844186      1.719241856875      2.485257372234      0.065966176497
    518.891346997879      2.279920040751      2.596480188877      0.076057253561
    518.922881151573      2.217183180191      2.718656287445      0.066201724910
    518.954415305267      1.916310001261      2.626936342133      0.054184169737
    518.985949458961      1.589945216954      1.907793989821      0.045457291463
    519.017483612654      1.122757543952      1.015878334343      0.033898085635
    519.049017766348      0.555927376882      0.495654677305      0.018402647393
    519.080551920042      0.169694292059      0.251762477470      0.006674583557
    519.112086073736      0.041703735915      0.096446399597      0.002079711237
```

In the strongest row the mean of xx, yy and zz is 1.67, so before any further broadening σ = 518.9 eV × (1.67/10000) × 820 Å³/(ħc = 1973.3 eV Å) = 3.6 Mb, as 1 Å² is 100 Mb. The table's scale differs from the bands' by a constant, and on theirs that row is at 4.22 eV.

With the PAW file's arbitrary constant, the hole changes the energy by (-1384.169) − (-1254.215) = -129.954 eV, and the lowest empty level is at 3.637 eV. So on the scale with that constant, which isn't the photon's energy, the transitions begin at -126.316 eV. This site stands for O1, O2, O3, O4.

A hole in O5's 1s shell, on a 2×3×2 mesh. The settings with the hole are below, and then the last cycles without it and with it.

(This output is printed above, under “Core-level photoemission of Al2ZnW3O13, polymorph F2”.)

The transitions use 720 bands on a 3×4×3 mesh, and are amplified 10000 times. These are VASP's rows round the strongest, with the energy in eV on its own scale and ε₂ along xx, yy and zz, cut of the off-diagonal columns, which aren't used:

```
    522.968914003366      0.000083692640      0.000099168049      0.000061422629
    523.000386789601      0.002241953631      0.002638804374      0.001637716886
    523.031859575837      0.029913824587      0.034628990271      0.021354240468
    523.063332362072      0.206087295468      0.231370120174      0.140250405643
    523.094805148308      0.755998900907      0.812376375933      0.480322116240
    523.126277934543      1.490595430614      1.526024487560      0.881183206658
    523.157750720779      1.553091966913      1.524312653973      0.868007511204
    523.189223507014      0.828891154129      0.789302040233      0.447890256040
    523.220696293250      0.219848266033      0.205455969350      0.116774615511
    523.252169079485      0.028846346383      0.026318744373      0.014985518647
    523.283641865721      0.007533132453      0.002974818858      0.002170358548
    523.315114651956      0.033560997244      0.007479542737      0.010318206485
    523.346587438192      0.121008533625      0.022763031677      0.049482691307
```

In the strongest row the mean of xx, yy and zz is 1.32, so before any further broadening σ = 523.2 eV × (1.32/10000) × 820 Å³/(ħc = 1973.3 eV Å) = 2.86 Mb, as 1 Å² is 100 Mb. The table's scale differs from the bands' by a constant, and on theirs that row is at 8.45 eV.

With the PAW file's arbitrary constant, the hole changes the energy by (-1384.328) − (-1254.207) = -130.120 eV, and the lowest empty level is at 3.526 eV. So on the scale with that constant, which isn't the photon's energy, the transitions begin at -126.594 eV. This site stands for O5, O8, O11, O12.

A hole in O9's 1s shell, on a 2×3×2 mesh. The settings with the hole are below, and then the last cycles without it and with it.

(This output is printed above, under “Core-level photoemission of Al2ZnW3O13, polymorph F2”.)

The transitions use 720 bands on a 3×4×3 mesh, and are amplified 10000 times. These are VASP's rows round the strongest, with the energy in eV on its own scale and ε₂ along xx, yy and zz, cut of the off-diagonal columns, which aren't used:

```
    522.981183190558      0.000002739703      0.000015670739      0.000001923658
    523.012679035293      0.000104875472      0.000613057274      0.000072827234
    523.044174880028      0.001988502060      0.012031608963      0.001356373726
    523.075670724762      0.019492090661      0.123339016915      0.012996588898
    523.107166569497      0.102159670932      0.675720980784      0.066813627142
    523.138662414232      0.288931433796      1.971270104132      0.188113856523
    523.170158258967      0.437250784845      3.015834477612      0.289710530789
    523.201654103702      0.352880981141      2.407938577685      0.243860763706
    523.233149948437      0.155398371646      1.025423957721      0.115380389416
    523.264645793172      0.039890511308      0.248759250854      0.033077124646
    523.296141637907      0.006516868282      0.038083825870      0.006227282718
    523.327637482642      0.000709943512      0.004231069776      0.002098531848
    523.359133327377      0.000369362554      0.005926305640      0.014723283510
```

In the strongest row the mean of xx, yy and zz is 1.25, so before any further broadening σ = 523.2 eV × (1.25/10000) × 820 Å³/(ħc = 1973.3 eV Å) = 2.71 Mb, as 1 Å² is 100 Mb. The table's scale differs from the bands' by a constant, and on theirs that row is at 8.47 eV.

With the PAW file's arbitrary constant, the hole changes the energy by (-1384.259) − (-1254.209) = -130.050 eV, and the lowest empty level is at 3.501 eV. So on the scale with that constant, which isn't the photon's energy, the transitions begin at -126.549 eV. This site stands for O6, O7, O9, O10.

### Al2ZnO4, a competing phase

Within 0.02 Å its space group is Fd-3m, and its cell of 14 atoms has these vectors in Å, which fix x, y and z: a₁ = (0.0000, 4.0313, 4.0313); a₂ = (4.0313, 0.0000, 4.0313); a₃ = (4.0313, 4.0313, 0.0000). Each atom's number in VASP's tables for this cell (a supercell has its own), its site and its fractional coordinates are:

(This output is printed above, under “Field gradients at the nuclei of Al2ZnW3O13, polymorph F2”.)

(This table is printed above, under “Field gradients at the nuclei of Al2ZnW3O13, polymorph F2”.)

Its holes are made in a supercell of 84 atoms, in which a hole's images lie at least 9.9 Å away. The electron leaves the cell, whose charge a uniform background cancels.

With this electronic permittivity, from r²SCAN for independent particles, the images' energy is 0.712 eV.

(This output is printed above, under “Core-level photoemission of Al2ZnW3O13, polymorph F2”.)

A hole in O1's 1s shell, on a 2×2×2 mesh. The settings with the hole are below, and then the last cycles without it and with it.

(This output is printed above, under “Core-level photoemission of Al2ZnW3O13, polymorph F2”.)

The transitions use 704 bands on a 3×3×3 mesh, and are amplified 10000 times. These are VASP's rows round the strongest, with the energy in eV on its own scale and ε₂ along xx, yy and zz, cut of the off-diagonal columns, which aren't used:

```
    529.604878482007      1.173272656037      1.221429481852      0.715886569004
    529.625776250507      1.206682812895      1.124081016947      0.757930685106
    529.646674019006      1.181883489078      0.986476324618      0.814938022829
    529.667571787505      1.159624875130      0.952199471440      0.995548732435
    529.688469556004      1.192415827043      1.071500786031      1.305389438336
    529.709367324504      1.276034079335      1.279127643851      1.594223915042
    529.730265093003      1.332432573606      1.441849440757      1.679150127375
    529.751162861502      1.270018640522      1.425983708767      1.498749066178
    529.772060630001      1.072754453119      1.198977645490      1.149621785231
    529.792958398501      0.827061183506      0.882075602994      0.808225048895
    529.813856167000      0.652625306998      0.660864091924      0.611375649935
    529.834753935499      0.596842034293      0.633334498325      0.582493702306
    529.855651703998      0.628853694631      0.752472688680      0.668616251798
```

In the strongest row the mean of xx, yy and zz is 1.48, so before any further broadening σ = 529.7 eV × (1.48/10000) × 786 Å³/(ħc = 1973.3 eV Å) = 3.13 Mb, as 1 Å² is 100 Mb. The table's scale differs from the bands' by a constant, and on theirs that row is at 15.03 eV.

With the PAW file's arbitrary constant, the hole changes the energy by (-933.243) − (-801.213) = -132.030 eV, and the lowest empty level is at 8.702 eV. So on the scale with that constant, which isn't the photon's energy, the transitions begin at -123.329 eV. This site stands for O1.

A hole in Al1's 1s shell, on a 2×2×2 mesh. The settings with the hole are below, and then the last cycles without it and with it.

```
ENCUT = 450
LREAL = Auto
NBANDS = 269
ISMEAR = 0
SIGMA = 0.03
NELECT = 512.0
METAGGA = R2SCAN
ICORELEVEL = 2
CLNT = 2
CLN = 1
CLL = 0
CLZ = 1

       N       E                     dE             d eps       ncg     rms          rms(c)
DAV:   9    -0.801164003992E+03   -0.90730E-04   -0.54349E-05  1704   0.374E-02    0.956E-03
DAV:  10    -0.801164013607E+03   -0.96146E-05   -0.22982E-05  1704   0.285E-02
   1 F= -.80116401E+03 E0= -.80116401E+03  d E =-.168209E-54
the core state eigenenergies are
  49-  1s  -1523.5309

       N       E                     dE             d eps       ncg     rms          rms(c)
DAV:  36    -0.119257306918E+04    0.19784E-03   -0.12329E-03  3693   0.244E-01    0.106E+00
DAV:  37    -0.119257307332E+04   -0.41347E-05   -0.13808E-04  1897   0.871E-02
   1 F= -.11925731E+04 E0= -.11925731E+04  d E =-.149654E-36
```

The transitions use 704 bands on a 3×3×3 mesh, and are amplified 90000 times. These are VASP's rows round the strongest, with the energy in eV on its own scale and ε₂ along xx, yy and zz, cut of the off-diagonal columns, which aren't used:

```
   1528.630295119998      0.743005218527      0.545988897211      0.743005218527
   1528.665484735950      0.705967390983      0.622895870951      0.705967390983
   1528.700674351902      1.078919071456      1.253655818893      1.078919071456
   1528.735863967853      1.204172949902      1.603488782712      1.204172949902
   1528.771053583805      1.054031492135      1.326414023349      1.054031492135
   1528.806243199757      1.683914894216      1.606919837305      1.683914894216
   1528.841432815709      2.540413720086      2.491497829368      2.540413720086
   1528.876622431661      2.223870940914      2.329227656848      2.223870940914
   1528.911812047612      1.333239089360      1.297111678760      1.333239089360
   1528.947001663564      0.938586519478      0.844290473384      0.938586519478
   1528.982191279516      1.047702990909      1.068417682867      1.047702990909
   1529.017380895468      0.944869049009      1.059577322058      0.944869049009
   1529.052570511419      0.568643585842      0.636022428511      0.568643585842
```

In the strongest row the mean of xx, yy and zz is 2.52, so before any further broadening σ = 1528.8 eV × (2.52/90000) × 786 Å³/(ħc = 1973.3 eV Å) = 1.71 Mb, as 1 Å² is 100 Mb. The table's scale differs from the bands' by a constant, and on theirs that row is at 17.30 eV.

With the PAW file's arbitrary constant, the hole changes the energy by (-1192.573) − (-801.164) = -391.409 eV, and the lowest empty level is at 8.753 eV. So on the scale with that constant, which isn't the photon's energy, the transitions begin at -382.656 eV. This site stands for Al1.

A hole in Zn1's 1s shell, on a 2×2×2 mesh. The settings with the hole are below, and then the last cycles without it and with it.

```
ENCUT = 450
LREAL = Auto
NBANDS = 265
ISMEAR = 0
SIGMA = 0.03
METAGGA = R2SCAN
ICORELEVEL = 2
CLNT = 3
CLN = 1
CLL = 0
CLZ = 1
NELECT = 504.0

       N       E                     dE             d eps       ncg     rms          rms(c)
DAV:   9    -0.801249930935E+03   -0.17573E-03   -0.98419E-05  1767   0.588E-02    0.138E-02
DAV:  10    -0.801249925405E+03    0.55296E-05   -0.35635E-05  1736   0.649E-02
   1 F= -.80124993E+03 E0= -.80124993E+03  d E =-.120781E-15
the core state eigenenergies are
  73-  1s  -9577.6150  2s  -1167.7459  2p  -1014.6561  3s   -126.8073  3p    -80.2180

       N       E                     dE             d eps       ncg     rms          rms(c)
DAV:  11    -0.902517496488E+03   -0.16533E-02   -0.16919E-02  3352   0.372E-01    0.210E-01
DAV:  12    -0.902517501705E+03   -0.52168E-05   -0.22910E-04  2248   0.461E-02
   1 F= -.90251750E+03 E0= -.90251750E+03  d E =-.221634E-21
```

The transitions use 704 bands on a 3×3×3 mesh, and are amplified 4e+06 times. These are VASP's rows round the strongest, with the energy in eV on its own scale and ε₂ along xx, yy and zz, cut of the off-diagonal columns, which aren't used:

```
   9537.339241546937      0.386105475167      0.709030841347      0.386105475167
   9537.363359553565      0.883317887736      0.921191837647      0.883317887736
   9537.387477560193      1.663757097741      1.396491041326      1.663757097741
   9537.411595566820      2.293490868587      1.933072038993      2.293490868587
   9537.435713573448      2.461776967894      2.304493417009      2.461776967894
   9537.459831580076      2.449050955395      2.607976568834      2.449050955395
   9537.483949586704      2.583949194413      2.890473526026      2.583949194413
   9537.508067593331      2.610354537085      2.814324527709      2.610354537085
   9537.532185599959      2.190075189569      2.162605588804      2.190075189569
   9537.556303606587      1.607879785701      1.331600669023      1.607879785701
   9537.580421613215      1.361435514959      0.871908031497      1.361435514959
   9537.604539619842      1.459200261388      0.886386302253      1.459200261388
   9537.628657626470      1.602023132211      1.251814526945      1.602023132211
```

In the strongest row the mean of xx, yy and zz is 2.69, so before any further broadening σ = 9537.5 eV × (2.69/4e+06) × 786 Å³/(ħc = 1973.3 eV Å) = 0.255 Mb, as 1 Å² is 100 Mb. The table's scale differs from the bands' by a constant, and on theirs that row is at 12.54 eV.

With the PAW file's arbitrary constant, the hole changes the energy by (-902.518) − (-801.250) = -101.268 eV, and the lowest empty level is at 8.387 eV. So on the scale with that constant, which isn't the photon's energy, the transitions begin at -92.880 eV. This site stands for Zn1.

### The spectra

Each is the mean over directions and sites, broadened by a Gaussian of 0.7 eV and a Lorentzian of 0.4 eV. Energies are counted from where the reference's curve first reaches half its greatest height. Two crystals' maxima need not be the same features. So the reference's whole curve is moved, in steps of 0.01 eV up to 4 either way, and scaled, until it fits the other best by least squares, leaving out the last 4 eV. The misfit is the root mean square of what is left, as a share of the curve's own, and the shift is given only where that is under 15%. Transitions are kept up to 20 eV above the lowest empty level, or until bands run out, so an edge with weak low states ends soon after its main peak. A charged cell's images would raise a tightly bound final state by their energy and lower a free one by as much, so they aren't corrected for. The error bar is the largest of the difference between two crystals' image energies, the fit's own uncertainty, taken as half the range of shifts whose misfit is within a tenth of the best, and the spectra's step of 0.05 eV. W's edge in Al2ZnW3O13 wasn't calculated. In F2-1 these sites' edges stand in for their element's other sites: O15, O18, O21 and O25 (of 26 sites); Al1, Al2 and Al3 (of 4 sites).

#### O

The curves' zero, the half height of WO3's, lies at -126.20 eV on the scale with the file's constant. The cross-sections are in Mb per atom.

| Energy (eV) | Al2ZnW3O13 (F2) | WO3 | Al2ZnO4 |
| --- | --- | --- | --- |
| -3.40 | 0.00422 | 0.00668 | 0 |
| -3.15 | 0.00483 | 0.00774 | 0 |
| -2.90 | 0.00554 | 0.00898 | 0 |
| -2.65 | 0.00639 | 0.0105 | 0 |
| -2.40 | 0.00746 | 0.0123 | 0 |
| -2.15 | 0.00886 | 0.0146 | 0 |
| -1.90 | 0.0107 | 0.0177 | 0 |
| -1.65 | 0.0132 | 0.022 | 0 |
| -1.40 | 0.0169 | 0.0286 | 0 |
| -1.15 | 0.0221 | 0.0394 | 0 |
| -0.90 | 0.0304 | 0.059 | 0 |
| -0.65 | 0.045 | 0.0997 | 0.00202 |
| -0.40 | 0.0759 | 0.184 | 0.00253 |
| -0.15 | 0.147 | 0.337 | 0.00312 |
| +0.10 | 0.286 | 0.536 | 0.00378 |
| +0.35 | 0.469 | 0.699 | 0.00444 |
| +0.60 | 0.601 | 0.764 | 0.00513 |
| +0.85 | 0.622 | 0.772 | 0.00608 |
| +1.10 | 0.571 | 0.772 | 0.00761 |
| +1.35 | 0.509 | 0.748 | 0.00982 |
| +1.60 | 0.449 | 0.676 | 0.0124 |
| +1.85 | 0.375 | 0.575 | 0.0157 |
| +2.10 | 0.292 | 0.478 | 0.0204 |
| +2.35 | 0.222 | 0.403 | 0.0283 |
| +2.60 | 0.177 | 0.345 | 0.0436 |
| +2.85 | 0.153 | 0.293 | 0.0744 |
| +3.10 | 0.146 | 0.243 | 0.128 |
| +3.35 | 0.164 | 0.198 | 0.196 |
| +3.60 | 0.217 | 0.166 | 0.249 |
| +3.85 | 0.311 | 0.168 | 0.276 |
| +4.10 | 0.444 | 0.231 | 0.313 |
| +4.35 | 0.579 | 0.349 | 0.374 |
| +4.60 | 0.669 | 0.468 | 0.423 |
| +4.85 | 0.702 | 0.555 | 0.456 |
| +5.10 | 0.68 | 0.63 | 0.495 |
| +5.35 | 0.622 | 0.681 | 0.531 |
| +5.60 | 0.569 | 0.673 | 0.544 |
| +5.85 | 0.542 | 0.634 | 0.525 |
| +6.10 | 0.531 | 0.614 | 0.489 |
| +6.35 | 0.523 | 0.616 | 0.505 |
| +6.60 | 0.514 | 0.619 | 0.651 |
| +6.85 | 0.503 | 0.617 | 0.918 |
| +7.10 | 0.485 | 0.617 | 1.16 |
| +7.35 | 0.466 | 0.626 | 1.25 |
| +7.60 | 0.466 | 0.644 | 1.2 |
| +7.85 | 0.506 | 0.662 | 1.16 |
| +8.10 | 0.598 | 0.673 | 1.23 |
| +8.35 | 0.738 | 0.669 | 1.42 |
| +8.60 | 0.899 | 0.656 | 1.64 |
| +8.85 | 1.05 | 0.635 | 1.78 |
| +9.10 | 1.15 | 0.591 | 1.79 |
| +9.35 | 1.18 | 0.516 | 1.72 |
| +9.60 | 1.11 | 0.423 | 1.62 |
| +9.85 | 1.02 | 0.341 | 1.54 |
| +10.10 | 0.935 | 0.305 | 1.46 |
| +10.35 | 0.875 | 0.337 | 1.33 |
| +10.60 | 0.838 | 0.429 | 1.16 |
| +10.85 | 0.836 | 0.54 | 1.02 |
| +11.10 | 0.865 | 0.632 | 0.955 |
| +11.35 | 0.903 | 0.681 | 0.938 |
| +11.60 | 0.924 | 0.685 | 0.942 |
| +11.85 | 0.924 | 0.662 | 0.947 |
| +12.10 | 0.917 | 0.63 | 0.92 |
| +12.35 | 0.916 | 0.598 | 0.84 |
| +12.60 | 0.918 | 0.589 | 0.725 |
| +12.85 | 0.905 | 0.625 | 0.61 |
| +13.10 | 0.868 | 0.705 | 0.518 |
| +13.35 | 0.814 | 0.79 | 0.451 |
| +13.60 | 0.76 | 0.838 | 0.406 |
| +13.85 | 0.709 | 0.828 | 0.377 |
| +14.10 | 0.656 | 0.766 | 0.35 |
| +14.35 | 0.601 | 0.688 | 0.321 |
| +14.60 | 0.549 | 0.634 | 0.3 |
| +14.85 | 0.507 | 0.616 | 0.298 |
| +15.10 | 0.474 | 0.609 | 0.322 |
| +15.35 | 0.444 | 0.588 | 0.376 |
| +15.60 | 0.414 | 0.549 | 0.447 |
| +15.85 | 0.385 | 0.509 | 0.503 |
| +16.10 | 0.358 | 0.483 | 0.513 |
| +16.35 | 0.334 | 0.473 | 0.476 |
| +16.60 | 0.312 | 0.468 | 0.424 |
| +16.85 | 0.298 | 0.458 | 0.385 |
| +17.10 | 0.293 | 0.447 | 0.36 |
| +17.35 | 0.296 | 0.435 | 0.341 |
| +17.60 | 0.3 | 0.419 | 0.335 |
| +17.85 | 0.302 | 0.397 | 0.351 |
| +18.10 | 0.3 | 0.379 | 0.39 |
| +18.35 | 0.295 | 0.376 | 0.436 |
| +18.60 | 0.289 |  | 0.454 |
| +18.85 | 0.283 |  | 0.423 |
| +19.10 | 0.278 |  | 0.363 |
| +19.35 |  |  | 0.306 |
| +19.60 |  |  | 0.275 |
| +19.85 |  |  | 0.274 |
| +20.10 |  |  | 0.282 |
| +20.35 |  |  | 0.274 |
| +20.60 |  |  | 0.248 |
| +20.85 |  |  | 0.222 |
| +21.10 |  |  | 0.206 |
| +21.35 |  |  | 0.204 |
| +21.60 |  |  | 0.208 |

#### Al

The curves' zero, the half height of Al2ZnO4's, lies at -378.68 eV on the scale with the file's constant. The cross-sections are in Mb per atom.

| Energy (eV) | Al2ZnW3O13 (F2) | Al2ZnO4 |
| --- | --- | --- |
| -8.30 | 0 | 0 |
| -8.05 | 0 | 0 |
| -7.80 | 0.000573 | 0 |
| -7.55 | 0.000697 | 0 |
| -7.30 | 0.000879 | 0 |
| -7.05 | 0.00113 | 0 |
| -6.80 | 0.00151 | 0 |
| -6.55 | 0.00206 | 0 |
| -6.30 | 0.00299 | 0 |
| -6.05 | 0.00484 | 0 |
| -5.80 | 0.00888 | 0.000761 |
| -5.55 | 0.0167 | 0.00108 |
| -5.30 | 0.0279 | 0.00144 |
| -5.05 | 0.0381 | 0.00185 |
| -4.80 | 0.0428 | 0.00225 |
| -4.55 | 0.0417 | 0.00269 |
| -4.30 | 0.0378 | 0.00332 |
| -4.05 | 0.0331 | 0.00411 |
| -3.80 | 0.028 | 0.00518 |
| -3.55 | 0.023 | 0.00658 |
| -3.30 | 0.0188 | 0.0086 |
| -3.05 | 0.0159 | 0.0118 |
| -2.80 | 0.0154 | 0.0177 |
| -2.55 | 0.0182 | 0.0268 |
| -2.30 | 0.0246 | 0.0383 |
| -2.05 | 0.0347 | 0.0525 |
| -1.80 | 0.0501 | 0.0698 |
| -1.55 | 0.0718 | 0.0871 |
| -1.30 | 0.0962 | 0.102 |
| -1.05 | 0.117 | 0.113 |
| -0.80 | 0.131 | 0.121 |
| -0.55 | 0.136 | 0.139 |
| -0.30 | 0.138 | 0.19 |
| -0.05 | 0.141 | 0.274 |
| +0.20 | 0.147 | 0.351 |
| +0.45 | 0.16 | 0.387 |
| +0.70 | 0.178 | 0.381 |
| +0.95 | 0.194 | 0.354 |
| +1.20 | 0.203 | 0.335 |
| +1.45 | 0.215 | 0.337 |
| +1.70 | 0.239 | 0.342 |
| +1.95 | 0.28 | 0.334 |
| +2.20 | 0.329 | 0.321 |
| +2.45 | 0.373 | 0.313 |
| +2.70 | 0.407 | 0.311 |
| +2.95 | 0.435 | 0.311 |
| +3.20 | 0.465 | 0.312 |
| +3.45 | 0.497 | 0.32 |
| +3.70 | 0.518 | 0.349 |
| +3.95 | 0.516 | 0.412 |
| +4.20 | 0.488 | 0.499 |
| +4.45 | 0.444 | 0.554 |
| +4.70 | 0.4 | 0.526 |
| +4.95 | 0.364 | 0.438 |
| +5.20 | 0.338 | 0.349 |
| +5.45 | 0.319 | 0.288 |
| +5.70 | 0.304 | 0.248 |
| +5.95 | 0.288 | 0.222 |
| +6.20 | 0.271 | 0.207 |
| +6.45 | 0.254 | 0.199 |
| +6.70 | 0.234 | 0.195 |
| +6.95 | 0.214 | 0.195 |
| +7.20 | 0.195 | 0.199 |
| +7.45 | 0.181 | 0.206 |
| +7.70 | 0.168 | 0.213 |
| +7.95 | 0.155 | 0.214 |
| +8.20 | 0.143 | 0.201 |
| +8.45 | 0.134 | 0.177 |
| +8.70 | 0.126 | 0.148 |
| +8.95 | 0.12 | 0.118 |
| +9.20 | 0.114 | 0.0923 |
| +9.45 | 0.109 | 0.0742 |
| +9.70 | 0.104 | 0.0649 |
| +9.95 | 0.0988 | 0.0604 |
| +10.20 | 0.0935 | 0.0561 |
| +10.45 | 0.0894 | 0.051 |
| +10.70 | 0.0869 | 0.0468 |
| +10.95 | 0.0852 | 0.0452 |
| +11.20 | 0.0836 | 0.0452 |
| +11.45 | 0.0815 | 0.0458 |
| +11.70 | 0.079 | 0.0463 |
| +11.95 | 0.0766 | 0.0458 |
| +12.20 | 0.0753 | 0.0439 |
| +12.45 | 0.0749 | 0.0417 |
| +12.70 | 0.0751 | 0.0419 |
| +12.95 | 0.0751 | 0.0456 |
| +13.20 | 0.0743 | 0.0507 |
| +13.45 | 0.0721 | 0.0541 |
| +13.70 |  | 0.0551 |
| +13.95 |  | 0.0541 |
| +14.20 |  | 0.0526 |
| +14.45 |  | 0.0525 |
| +14.70 |  | 0.054 |
| +14.95 |  | 0.0551 |

#### Zn

The curves' zero, the half height of Al2ZnO4's, lies at -90.43 eV on the scale with the file's constant. The cross-sections are in Mb per atom.

| Energy (eV) | Al2ZnW3O13 (F2) | Al2ZnO4 |
| --- | --- | --- |
| -6.25 | 0.0000926 | 0 |
| -6.00 | 0.000119 | 0 |
| -5.75 | 0.000188 | 0 |
| -5.50 | 0.000232 | 0 |
| -5.25 | 0.000281 | 0.000158 |
| -5.00 | 0.000348 | 0.000235 |
| -4.75 | 0.00043 | 0.000295 |
| -4.50 | 0.00054 | 0.000344 |
| -4.25 | 0.000705 | 0.00044 |
| -4.00 | 0.000975 | 0.000558 |
| -3.75 | 0.0015 | 0.000647 |
| -3.50 | 0.00256 | 0.000741 |
| -3.25 | 0.00438 | 0.000851 |
| -3.00 | 0.00672 | 0.000984 |
| -2.75 | 0.00888 | 0.00115 |
| -2.50 | 0.0104 | 0.00136 |
| -2.25 | 0.0113 | 0.00164 |
| -2.00 | 0.0114 | 0.002 |
| -1.75 | 0.0111 | 0.00251 |
| -1.50 | 0.0104 | 0.00333 |
| -1.25 | 0.00985 | 0.00475 |
| -1.00 | 0.0102 | 0.00721 |
| -0.75 | 0.013 | 0.0112 |
| -0.50 | 0.0208 | 0.0178 |
| -0.25 | 0.0334 | 0.0291 |
| +0.00 | 0.0428 | 0.0473 |
| +0.25 | 0.0425 | 0.0703 |
| +0.50 | 0.0381 | 0.0888 |
| +0.75 | 0.0366 | 0.0931 |
| +1.00 | 0.0378 | 0.0851 |
| +1.25 | 0.0399 | 0.0784 |
| +1.50 | 0.0422 | 0.081 |
| +1.75 | 0.0441 | 0.0817 |
| +2.00 | 0.0454 | 0.0688 |
| +2.25 | 0.0471 | 0.0491 |
| +2.50 | 0.05 | 0.0351 |
| +2.75 | 0.0555 | 0.0288 |
| +3.00 | 0.0627 | 0.0268 |
| +3.25 | 0.0689 | 0.0278 |
| +3.50 | 0.0722 | 0.0319 |
| +3.75 | 0.0741 | 0.0374 |
| +4.00 | 0.0749 | 0.0422 |
| +4.25 | 0.0736 | 0.046 |
| +4.50 | 0.071 | 0.0487 |
| +4.75 | 0.0691 | 0.0498 |
| +5.00 | 0.0679 | 0.0486 |
| +5.25 | 0.0653 | 0.0456 |
| +5.50 | 0.0606 | 0.0424 |
| +5.75 | 0.0553 | 0.0391 |
| +6.00 | 0.0512 | 0.0357 |
| +6.25 | 0.049 | 0.0333 |
| +6.50 | 0.0482 | 0.0334 |
| +6.75 | 0.0481 | 0.0359 |
| +7.00 | 0.0481 | 0.0385 |
| +7.25 | 0.0479 | 0.0404 |
| +7.50 | 0.0475 | 0.0433 |
| +7.75 | 0.0472 | 0.0489 |
| +8.00 | 0.0466 | 0.0552 |
| +8.25 | 0.0458 | 0.0587 |
| +8.50 | 0.0453 | 0.0586 |
| +8.75 | 0.0449 | 0.0575 |
| +9.00 | 0.0442 | 0.0572 |
| +9.25 | 0.0428 | 0.0577 |
| +9.50 | 0.0412 | 0.0588 |
| +9.75 | 0.0399 | 0.0591 |
| +10.00 | 0.0387 | 0.0565 |
| +10.25 | 0.0374 | 0.0516 |
| +10.50 | 0.0362 | 0.0454 |
| +10.75 | 0.0355 | 0.0387 |
| +11.00 | 0.0355 | 0.0334 |
| +11.25 | 0.0354 | 0.0312 |
| +11.50 | 0.0347 | 0.0311 |
| +11.75 | 0.0334 | 0.0309 |
| +12.00 | 0.0317 | 0.0303 |
| +12.25 | 0.0299 | 0.03 |
| +12.50 | 0.0287 | 0.0309 |
| +12.75 | 0.0287 | 0.0329 |
| +13.00 | 0.0296 | 0.0353 |
| +13.25 | 0.0305 | 0.0369 |
| +13.50 | 0.0309 | 0.0368 |
| +13.75 | 0.0307 | 0.0352 |
| +14.00 | 0.0304 | 0.0325 |
| +14.25 | 0.0306 | 0.0296 |
| +14.50 | 0.0309 | 0.0282 |
| +14.75 | 0.0311 | 0.03 |
| +15.00 | 0.0311 | 0.0337 |
| +15.25 | 0.0306 | 0.0363 |
| +15.50 | 0.0294 | 0.0362 |
| +15.75 |  | 0.0337 |
| +16.00 |  | 0.0302 |
| +16.25 |  | 0.0275 |

| Element | Phase | Reference | Up to five most prominent maxima, in eV (height in Mb) | Misfit to the reference (%) | Shift that aligns them (eV) |
| --- | --- | --- | --- | --- | --- |
| O | Al2ZnW3O13 (F2) | WO3 | +0.8 (0.627), +4.8 (0.702), +9.3 (1.18), +11.7 (0.926) | 37.6 | shapes differ |
| O | WO3 | WO3 | +1.0 (0.773), +5.4 (0.685), +8.1 (0.673), +11.5 (0.688), +13.7 (0.841) | the reference |  |
| O | Al2ZnO4 | WO3 | +5.6 (0.544), +7.3 (1.25), +9.0 (1.8), +16.0 (0.515), +18.5 (0.454) | 52.4 | shapes differ |
| Al | Al2ZnW3O13 (F2) | Al2ZnO4 | -4.7 (0.043), +3.8 (0.52) | 33.0 | shapes differ |
| Al | Al2ZnO4 | Al2ZnO4 | +0.5 (0.389), +4.5 (0.556), +7.8 (0.215) | the reference |  |
| Zn | Al2ZnW3O13 (F2) | Al2ZnO4 | +0.1 (0.0438), +4.0 (0.0749), +14.8 (0.0311) | 44.5 | shapes differ |
| Zn | Al2ZnO4 | Al2ZnO4 | +0.7 (0.0935), +4.7 (0.0498), +9.6 (0.0592), +13.3 (0.0371), +15.3 (0.0366) | the reference |  |

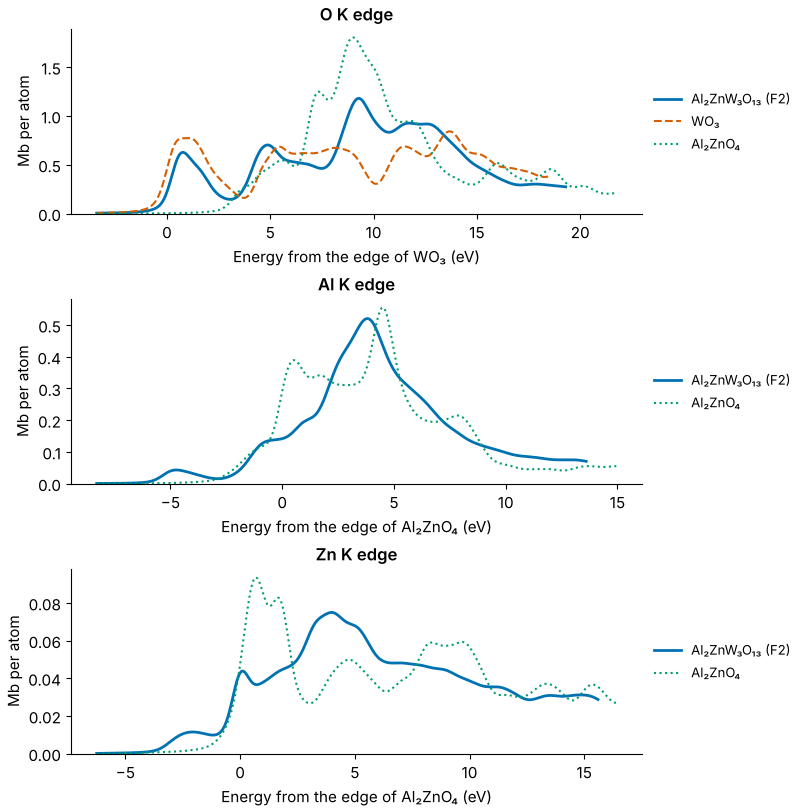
The K edges of a powder of Al2ZnW3O13 (F2) and of its competing phases, with a whole core hole, in r²SCAN. Lines are broadened by a Gaussian of 0.7 eV and a Lorentzian of 0.4 eV. The hole's lifetime isn't included, and would blur a heavy element's edge much more.

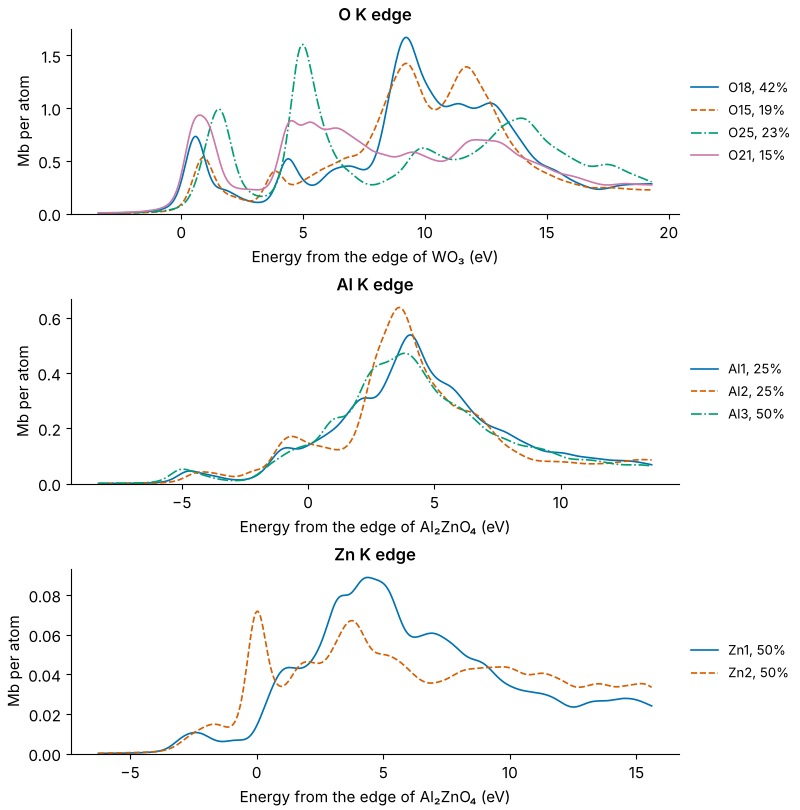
The K edges of single sites of Al2ZnW3O13 (F2-1), each with the share of the element's atoms that it stands for.

### Wall times

Each is the whole time from the start to the converged result. Like runs can differ several times over from one machine to another.

```
VASP, r²SCAN, ground state, a hole in O15's 1s and its K edge, Al2ZnW3O13 (F2-1), 114 atoms, 450 eV, 2×2×2 k-points, then 1200 bands on 3×3×3: 50.5 min on 60 virtual CPU cores (Intel(R) Xeon(R) Processor)
VASP, r²SCAN, ground state, a hole in O18's 1s and its K edge, Al2ZnW3O13 (F2-1), 114 atoms, 450 eV, 2×2×2 k-points, then 1200 bands on 3×3×3: 16.1 min on 60 virtual CPU cores (AMD EPYC)
VASP, r²SCAN, ground state, a hole in O21's 1s and its K edge, Al2ZnW3O13 (F2-1), 114 atoms, 450 eV, 2×2×2 k-points, then 1200 bands on 3×3×3: 35.0 min on 60 virtual CPU cores (Intel(R) Xeon(R) Processor)
VASP, r²SCAN, ground state, a hole in O25's 1s and its K edge, Al2ZnW3O13 (F2-1), 114 atoms, 450 eV, 2×2×2 k-points, then 1200 bands on 3×3×3: 29.9 min on 60 virtual CPU cores (Intel(R) Xeon(R) Processor)
VASP, r²SCAN, ground state, a hole in Al1's 1s and its K edge, Al2ZnW3O13 (F2-1), 114 atoms, 450 eV, 2×2×2 k-points, then 1200 bands on 3×3×3: 85.5 min on 60 virtual CPU cores (Intel(R) Xeon(R) Processor)
VASP, r²SCAN, ground state, a hole in Al2's 1s and its K edge, Al2ZnW3O13 (F2-1), 114 atoms, 450 eV, 2×2×2 k-points, then 1200 bands on 3×3×3: 91.0 min on 60 virtual CPU cores (Intel(R) Xeon(R) Processor)
VASP, r²SCAN, ground state, a hole in Al3's 1s and its K edge, Al2ZnW3O13 (F2-1), 114 atoms, 450 eV, 2×2×2 k-points, then 1200 bands on 3×3×3: 153.8 min on 60 virtual CPU cores (Intel(R) Xeon(R) Processor)
VASP, r²SCAN, ground state, a hole in Zn1's 1s and its K edge, Al2ZnW3O13 (F2-1), 114 atoms, 450 eV, 2×2×2 k-points, then 1200 bands on 3×3×3: 38.6 min on 60 virtual CPU cores (Intel(R) Xeon(R) Processor)
VASP, r²SCAN, ground state, a hole in Zn2's 1s and its K edge, Al2ZnW3O13 (F2-1), 114 atoms, 450 eV, 2×2×2 k-points, then 1200 bands on 3×3×3: 19.4 min on 60 virtual CPU cores (AMD EPYC)
VASP, r²SCAN, ground state, a hole in O3's 1s and its K edge, WO3, 64 atoms, 450 eV, 2×3×2 k-points, then 720 bands on 3×4×3: 28.3 min on 16 virtual CPU cores (AMD EPYC)
VASP, r²SCAN, ground state, a hole in O5's 1s and its K edge, WO3, 64 atoms, 450 eV, 2×3×2 k-points, then 720 bands on 3×4×3: 19.0 min on 16 virtual CPU cores (Intel(R) Xeon(R) Processor)
VASP, r²SCAN, ground state, a hole in O9's 1s and its K edge, WO3, 64 atoms, 450 eV, 2×3×2 k-points, then 720 bands on 3×4×3: 26.8 min on 16 virtual CPU cores (AMD EPYC)
VASP, r²SCAN, ground state, a hole in O1's 1s and its K edge, Al2ZnO4, 84 atoms, 450 eV, 2×2×2 k-points, then 704 bands on 3×3×3: 24.6 min on 16 virtual CPU cores (AMD EPYC)
VASP, r²SCAN, ground state, a hole in Al1's 1s and its K edge, Al2ZnO4, 84 atoms, 450 eV, 2×2×2 k-points, then 704 bands on 3×3×3: 33.2 min on 16 virtual CPU cores (AMD EPYC)
VASP, r²SCAN, ground state, a hole in Zn1's 1s and its K edge, Al2ZnO4, 84 atoms, 450 eV, 2×2×2 k-points, then 704 bands on 3×3×3: 26.3 min on 16 virtual CPU cores (Intel(R) Xeon(R) Processor @ 2.80GHz)
```

Further known sources of error: forms, sites, paths or phases that the search missed.

## Adsorption of small molecules on Al₂ZnW₃O₁₃, polymorph F2

### Set-up

The slabs are cut from polymorph F2, in its state F2-1, as DFT relaxed it. Its indices are those of the surface energies.

The adsorption energy is E = E_both − E_slab − E_molecule, which is negative where the molecule binds. It bears on how the crystal takes to air, and on its use as a sensor or a catalyst.

The face is (011), on its best cut. It is the upper side of the (011) slab, whose other side differs and isn't searched. It is in a slab of 76 atoms whose surface cell is 7.28 by 11.02 Å at 78.7°, with one molecule in it. The sites are searched in PET-MAD, an open machine-learned potential trained on r²SCAN, with the D3 dispersion correction added. D3 alone treats W as Au. In each try the molecule is turned at random, lowered at a random place until it touches, and relaxed together with 26 of the slab's atoms. Those over 4 Å under the top are held. Water is also started split, as OH and H. A molecule counts as split if its own bonds have changed. After each try the molecule is taken away and the face relaxed again. If that lies over 0.05 eV under the clean face, the molecule has also set off a change of the face, and E_slab is the changed face's energy. A try doesn't count if it gains over 6 eV, if it only swaps an H with the slab, or if the molecule or a piece of it ends over 4.5 Å from the slab.

### The search

PET-MAD returned −664.9780 eV for the clean slab, and the following for the molecules alone.

| Molecule | Energy (eV) | Bonds (Å) |
| --- | --- | --- |
| H₂O | −15.3019 | O–H 0.96, O–H 0.96 |
| CO₂ | −24.7570 | C–O 1.16, C–O 1.16 |
| CO | −16.0395 | O–C 1.13 |
| NH₃ | −20.7768 | N–H 1.01, N–H 1.01, N–H 1.01 |

#### H₂O

The contacts are the shortest distance from each of the molecule's elements to the slab, and name the molecule's atom first. The height is its mean above the face's outermost atom.

| Started | Ended | Energy (eV) | E_slab (eV) | Adsorption energy (eV) | Its bonds (Å) | Closest contacts (Å) | Height (Å) | Face's largest move (Å) | Counts |
| --- | --- | --- | --- | --- | --- | --- | --- | --- | --- |
| split | split | −681.8611 | −664.9780 | −1.581 | O–H 0.96 | H–O 0.98, O–Al 1.80 | 0.05 | 1.02 | yes |
| whole | whole | −681.5803 | −664.9780 | −1.300 | O–H 0.97, O–H 0.98 | H–O 1.71, O–Al 1.96 | 0.27 | 0.14 | yes |
| split | whole | −681.5802 | −664.9780 | −1.300 | O–H 0.97, O–H 0.99 | H–O 1.71, O–Al 1.96 | 0.28 | 0.14 | yes |
| whole | whole | −681.5801 | −664.9780 | −1.300 | O–H 0.97, O–H 0.99 | H–O 1.70, O–Al 1.96 | 0.28 | 0.14 | yes |
| whole | whole | −681.5795 | −664.9780 | −1.300 | O–H 0.97, O–H 0.99 | H–O 1.71, O–Al 1.96 | 0.26 | 0.14 | yes |
| split | whole | −681.5787 | −664.9780 | −1.299 | O–H 0.96, O–H 0.99 | H–O 1.71, O–Al 1.96 | 0.28 | 0.14 | yes |
| split | split | −681.5030 | −664.9780 | −1.223 | O–H 0.96 | H–O 1.00, O–Al 1.75 | 0.55 | 1.18 | yes |
| whole | whole | −681.4715 | −664.9780 | −1.192 | O–H 0.96, O–H 0.99 | H–O 1.69, O–Al 1.95 | 0.29 | 0.17 | yes |
| whole | whole | −681.0915 | −664.9780 | −0.812 | O–H 0.96, O–H 0.97 | H–O 2.04, O–Zn 2.19 | −0.18 | 0.20 | yes |
| whole | whole | −681.0915 | −664.9780 | −0.812 | O–H 0.96, O–H 0.98 | H–O 2.01, O–Zn 2.18 | −0.08 | 0.21 | yes |
| split | whole | −681.0913 | −664.9780 | −0.811 | O–H 0.96, O–H 0.98 | H–O 2.02, O–Zn 2.18 | −0.07 | 0.20 | yes |
| split | whole | −681.0322 | −664.9780 | −0.752 | O–H 0.96, O–H 0.98 | H–O 2.01, O–Zn 2.12 | 0.87 | 0.58 | yes |
| whole | whole | −681.0311 | −664.9780 | −0.751 | O–H 0.96, O–H 0.97 | O–Zn 2.17, H–O 2.37 | 0.91 | 0.29 | yes |
| whole | whole | −681.0255 | −664.9780 | −0.746 | O–H 0.96, O–H 0.98 | H–O 1.95, O–Zn 2.10 | 0.58 | 0.69 | yes |
| whole | whole | −681.0234 | −664.9780 | −0.743 | O–H 0.96, O–H 0.98 | H–O 2.01, O–Zn 2.11 | 0.55 | 0.66 | yes |
| whole | whole | −680.9811 | −664.9780 | −0.701 | O–H 0.96, O–H 0.96 | O–Zn 2.13, H–O 2.39 | 1.28 | 0.17 | yes |
| whole | whole | −680.9428 | −664.9780 | −0.663 | O–H 0.96, O–H 0.97 | O–Zn 2.13, H–O 2.15 | 1.31 | 0.18 | yes |
| split | whole | −680.9414 | −664.9780 | −0.661 | O–H 0.96, O–H 0.96 | O–Zn 2.13, H–O 2.31 | 1.41 | 0.18 | yes |
| whole | whole | −680.6054 | −664.9780 | −0.325 | O–H 0.95, O–H 0.96 | H–O 2.17, O–O 2.76 | 0.84 | 0.08 | yes, though still falling |
| whole | whole | −680.4026 | −664.9780 | −0.123 | O–H 0.96, O–H 0.96 | H–O 2.23, O–O 3.14 | 1.89 | 0.04 | yes |
| whole | whole | −680.3892 | −664.9780 | −0.109 | O–H 0.96, O–H 0.96 | H–O 2.17, O–O 3.11 | 2.52 | 0.03 | yes |
| split | split | −680.2186 | −664.9780 | 0.061 | O–H 0.96 | H–O 0.96, O–W 1.98 | −1.12 | 1.07 | yes |
| split | split | −679.8927 | −664.9780 | 0.387 | O–H 0.96 | H–O 0.99, O–Zn 1.82 | 0.27 | 1.12 | yes |
| split | split | −679.8571 | −664.9780 | 0.423 | O–H 0.96 | H–O 0.96, O–Zn 1.80 | 1.49 | 1.18 | yes, though still falling |
| split | split | −679.8528 | −664.9780 | 0.427 | O–H 0.96 | H–O 0.97, O–Zn 1.99 | −1.13 | 0.89 | yes |
| split | split | −679.7480 | −664.9780 | 0.532 | O–H 0.96 | H–O 0.96, O–Zn 1.94 | −0.24 | 1.36 | yes |
| split | split | −679.2909 | −664.9780 | 0.989 | O–H 0.96 | H–O 0.97, O–W 1.98 | 1.12 | 0.78 | yes |
| split | split | −677.0393 | −664.9780 | 3.241 | O–H 0.99 | H–O 0.97, O–O 2.60 | 1.60 | 0.32 | yes, though still falling |

#### CO₂

| Started | Ended | Energy (eV) | E_slab (eV) | Adsorption energy (eV) | Its bonds (Å) | Closest contacts (Å) | Height (Å) | Face's largest move (Å) | Counts |
| --- | --- | --- | --- | --- | --- | --- | --- | --- | --- |
| whole | whole | −690.4809 | −664.9780 | −0.746 | C–O 1.15, C–O 1.17 | O–Al 2.16, C–O 2.79 | 1.00 | 0.12 | yes |
| whole | whole | −690.4794 | −664.9780 | −0.744 | C–O 1.15, C–O 1.17 | O–Al 2.16, C–O 2.80 | 1.02 | 0.13 | yes |
| whole | whole | −690.4448 | −664.9780 | −0.710 | C–O 1.15, C–O 1.17 | O–Al 2.13, C–O 2.96 | 1.19 | 0.11 | yes |
| whole | whole | −690.3864 | −664.9780 | −0.651 | C–O 1.16, C–O 1.16 | C–O 2.93, O–O 3.00 | 0.11 | 0.06 | yes |
| whole | whole | −690.3748 | −664.9780 | −0.640 | C–O 1.16, C–O 1.16 | C–O 2.93, O–O 2.95 | 0.28 | 0.07 | yes |
| whole | whole | −690.3672 | −664.9780 | −0.632 | C–O 1.16, C–O 1.16 | O–Zn 2.67, C–O 2.88 | 0.38 | 0.10 | yes |
| whole | whole | −690.3083 | −664.9780 | −0.573 | C–O 1.15, C–O 1.17 | O–Zn 2.45, C–O 2.86 | 1.46 | 0.10 | yes |
| whole | whole | −690.1834 | −664.9780 | −0.448 | C–O 1.16, C–O 1.17 | O–Zn 2.45, C–O 2.98 | 1.67 | 0.10 | yes |
| whole | whole | −690.1194 | −664.9780 | −0.384 | C–O 1.16, C–O 1.16 | C–O 3.00, O–Zn 3.04 | 1.82 | 0.03 | yes |
| whole | whole | −690.1114 | −664.9780 | −0.376 | C–O 1.16, C–O 1.16 | C–Zn 3.05, O–Zn 3.14 | 1.27 | 0.02 | yes |
| whole | whole | −690.1015 | −664.9780 | −0.366 | C–O 1.16, C–O 1.16 | C–O 2.95, O–O 3.02 | 2.15 | 0.03 | yes |
| whole | whole | −690.0789 | −664.9780 | −0.344 | C–O 1.16, C–O 1.16 | C–O 2.99, O–O 3.18 | 2.02 | 0.03 | yes |
| whole | whole | −690.0521 | −664.9780 | −0.317 | C–O 1.16, C–O 1.16 | C–O 2.87, O–O 3.04 | 2.65 | 0.02 | yes |
| whole | whole | −690.0357 | −664.9780 | −0.301 | C–O 1.16, C–O 1.16 | O–O 3.14, C–O 3.21 | 2.46 | 0.02 | yes |

#### CO

| Started | Ended | Energy (eV) | E_slab (eV) | Adsorption energy (eV) | Its bonds (Å) | Closest contacts (Å) | Height (Å) | Face's largest move (Å) | Counts |
| --- | --- | --- | --- | --- | --- | --- | --- | --- | --- |
| whole | whole | −681.6032 | −664.9780 | −0.586 | O–C 1.12 | C–Al 2.18, O–O 3.17 | 0.87 | 0.10 | yes |
| whole | whole | −681.3811 | −664.9780 | −0.364 | O–C 1.12 | C–Zn 2.59, O–O 3.21 | −0.22 | 0.12 | yes |
| whole | whole | −681.3792 | −664.9780 | −0.362 | O–C 1.12 | C–Zn 2.28, O–Zn 3.37 | 1.40 | 0.19 | yes |
| whole | whole | −681.3651 | −664.9780 | −0.348 | O–C 1.12 | C–Zn 2.24, O–Zn 3.36 | 1.75 | 0.21 | yes |
| whole | whole | −681.3299 | −664.9780 | −0.312 | O–C 1.13 | O–Zn 2.99, C–O 3.03 | 0.10 | 0.03 | yes |
| whole | whole | −681.2659 | −664.9780 | −0.248 | O–C 1.13 | O–Al 2.38, C–O 3.32 | 0.96 | 0.07 | yes |
| whole | whole | −681.2200 | −664.9780 | −0.203 | O–C 1.13 | O–Zn 3.09, C–O 3.26 | 1.46 | 0.02 | yes |
| whole | whole | −681.2040 | −664.9780 | −0.187 | O–C 1.13 | O–O 3.01, C–O 3.30 | 1.56 | 0.02 | yes |
| whole | whole | −681.1824 | −664.9780 | −0.165 | O–C 1.13 | C–Zn 3.06, O–O 3.39 | 2.03 | 0.05 | yes |
| whole | whole | −681.1688 | −664.9780 | −0.151 | O–C 1.13 | O–O 3.20, C–O 3.37 | 1.75 | 0.02 | yes |
| whole | whole | −681.1634 | −664.9780 | −0.146 | O–C 1.13 | O–O 3.08, C–O 3.28 | 1.74 | 0.02 | yes |
| whole | whole | −681.1269 | −664.9780 | −0.109 | O–C 1.13 | O–O 3.27, C–O 3.28 | 2.38 | 0.01 | yes |
| whole | whole | −681.1188 | −664.9780 | −0.101 | O–C 1.13 | C–O 3.09, O–O 3.24 | 2.79 | 0.02 | yes |
| whole | whole | −681.1151 | −664.9780 | −0.098 | O–C 1.13 | O–O 3.14, C–O 3.20 | 2.50 | 0.02 | yes |

#### NH₃

| Started | Ended | Energy (eV) | E_slab (eV) | Adsorption energy (eV) | Its bonds (Å) | Closest contacts (Å) | Height (Å) | Face's largest move (Å) | Counts |
| --- | --- | --- | --- | --- | --- | --- | --- | --- | --- |
| whole | whole | −687.2928 | −664.9780 | −1.538 | N–H 1.01, N–H 1.02, N–H 1.02 | N–Al 2.04, H–O 2.30 | 0.51 | 0.16 | yes |
| whole | whole | −687.1887 | −664.9780 | −1.434 | N–H 1.02, N–H 1.02, N–H 1.03 | N–Al 1.98, H–O 2.06 | 0.97 | 0.98 | yes |
| whole | whole | −686.8638 | −664.9780 | −1.109 | N–H 1.01, N–H 1.01, N–H 1.03 | N–Zn 2.06, H–O 2.12 | 0.94 | 0.79 | yes |
| whole | whole | −686.8582 | −664.9780 | −1.103 | N–H 1.01, N–H 1.01, N–H 1.02 | N–Zn 2.07, H–O 2.27 | 1.08 | 0.67 | yes |
| whole | whole | −686.8530 | −664.9780 | −1.098 | N–H 1.01, N–H 1.01, N–H 1.02 | N–Zn 2.07, H–O 2.50 | 1.16 | 0.64 | yes |
| whole | whole | −686.8338 | −664.9780 | −1.079 | N–H 1.01, N–H 1.01, N–H 1.02 | N–Zn 2.12, H–O 2.24 | 0.33 | 0.23 | yes |
| whole | whole | −686.8316 | −664.9780 | −1.077 | N–H 1.01, N–H 1.01, N–H 1.02 | N–Zn 2.12, H–O 2.33 | 0.48 | 0.23 | yes |
| whole | whole | −686.7765 | −664.9780 | −1.022 | N–H 1.01, N–H 1.01, N–H 1.01 | N–Zn 2.10, H–Zn 2.60 | 1.32 | 0.32 | yes |
| whole | whole | −686.7363 | −664.9780 | −0.982 | N–H 1.01, N–H 1.01, N–H 1.01 | N–Zn 2.09, H–O 2.58 | 1.36 | 0.24 | yes |
| whole | whole | −685.8810 | −664.9780 | −0.126 | N–H 1.01, N–H 1.01, N–H 1.02 | H–O 2.32, N–O 3.15 | 1.93 | 0.02 | yes, though still falling |
| whole | whole | −685.8057 | −664.9780 | −0.051 | N–H 1.01, N–H 1.02, N–H 1.02 | H–O 2.57, N–O 3.48 | 2.61 | 0.02 | yes |
| whole | whole | −685.7741 | −664.9780 | −0.019 | N–H 1.01, N–H 1.01, N–H 1.01 | H–O 2.52, N–O 3.32 | 2.97 | 0.03 | yes |
| whole | whole | −685.7495 | −664.9780 | 0.005 | N–H 1.01, N–H 1.01, N–H 1.01 | H–O 2.57, N–O 3.15 | 2.43 | 0.04 | yes |
| whole | whole | −685.7475 | −664.9780 | 0.007 | N–H 1.01, N–H 1.01, N–H 1.01 | H–O 2.68, N–O 3.14 | 2.56 | 0.04 | yes |

For the most strongly bound try, H₂O, split, E = −681.8611 − (−664.9780) − (−15.3019) = −1.581 eV. The whole search took 7 minutes on a machine with 60 CPU cores.

### The check in DFT

These lowest tries are run as they are in r²SCAN+rVV10, with a dipole correction, a 600 eV cutoff and a 2×2×1 mesh. Forces remain, since DFT relaxes nothing here and the held atoms never moved. For the clean slab VASP printed:

```
       N       E                     dE             d eps       ncg     rms          rms(c)
DAV:   1    -0.120673298377E+04   -0.12067E+04   -0.19608E+01  4672   0.329E+01    0.121E+02
DAV:   2    -0.120578296052E+04    0.95002E+00   -0.55846E+00  5076   0.267E+01    0.811E+01
DAV:   3    -0.120625447245E+04   -0.47151E+00   -0.19678E+00  5096   0.167E+01    0.526E+00
DAV:   4    -0.120569687774E+04    0.55759E+00   -0.14293E+00  5080   0.981E+00    0.289E+00
DAV:   5    -0.120570386404E+04   -0.69863E-02   -0.32327E-01  5128   0.287E+00    0.350E+00
DAV:   6    -0.120570152232E+04    0.23417E-02   -0.36512E-02  5232   0.805E-01    0.246E+00
DAV:   7    -0.120569986666E+04    0.16557E-02   -0.12295E-02  4904   0.115E+00    0.121E+00
DAV:   8    -0.120569997816E+04   -0.11150E-03   -0.96611E-03  5152   0.875E-01    0.656E-01
DAV:   9    -0.120570040263E+04   -0.42447E-03   -0.35159E-03  4592   0.207E-01    0.253E-01
DAV:  10    -0.120570070755E+04   -0.30492E-03   -0.16298E-04  2520   0.109E-01    0.241E-01
DAV:  11    -0.120570116789E+04   -0.46034E-03   -0.27016E-04  2864   0.212E-01    0.669E-02
DAV:  12    -0.120570143043E+04   -0.26254E-03   -0.17359E-04  2336   0.151E-01    0.715E-02
DAV:  13    -0.120570151800E+04   -0.87575E-04   -0.14952E-04  2216   0.820E-02    0.308E-02
DAV:  14    -0.120570160110E+04   -0.83095E-04   -0.62143E-05  2016   0.943E-02    0.172E-02
DAV:  15    -0.120570174197E+04   -0.14087E-03   -0.43595E-05  2160   0.674E-02    0.268E-02
DAV:  16    -0.120570180447E+04   -0.62504E-04   -0.45395E-05  2016   0.489E-02
   1 F= -.12057018E+04 E0= -.12057018E+04  d E =-.205360E-40

  FREE ENERGIE OF THE ION-ELECTRON SYSTEM (eV)
  ---------------------------------------------------
  free  energy   TOTEN  =     -1205.70180447 eV

  energy  without entropy=    -1205.70180447  energy(sigma->0) =    -1205.70180447

 dipolmoment           0.000000      0.000000     -1.208815 electrons x Angstroem
```

With H₂O, split:

```
       N       E                     dE             d eps       ncg     rms          rms(c)
DAV:   1    -0.122924864545E+04   -0.12292E+04   -0.32591E+01  4984   0.790E+01    0.682E+01
DAV:   2    -0.122353843636E+04    0.57102E+01   -0.15065E+01  5280   0.398E+01    0.797E+01
DAV:   3    -0.122501853780E+04   -0.14801E+01   -0.87058E+00  5024   0.116E+01    0.116E+02
DAV:   4    -0.122381523228E+04    0.12033E+01   -0.14615E+00  5080   0.255E+01    0.960E+01
DAV:   5    -0.122255675331E+04    0.12585E+01   -0.34895E+00  5312   0.221E+01    0.721E+01
DAV:   6    -0.122279115400E+04   -0.23440E+00   -0.31624E+00  5208   0.603E+00    0.692E+01
DAV:   7    -0.122274465962E+04    0.46494E-01   -0.18441E-01  5248   0.219E+00    0.652E+01
DAV:   8    -0.122254674800E+04    0.19791E+00   -0.15062E-01  4960   0.354E+00    0.537E+01
DAV:   9    -0.122243072417E+04    0.11602E+00   -0.17988E-01  5104   0.216E+00    0.416E+01
DAV:  10    -0.122237380729E+04    0.56917E-01   -0.47908E-02  5232   0.120E+00    0.340E+01
DAV:  11    -0.122234745692E+04    0.26350E-01   -0.21523E-02  5184   0.926E-01    0.295E+01
DAV:  12    -0.122232402014E+04    0.23437E-01   -0.95096E-03  5216   0.777E-01    0.247E+01
DAV:  13    -0.122226614556E+04    0.57875E-01   -0.11063E-01  5000   0.303E+00    0.907E+00
DAV:  14    -0.122226623696E+04   -0.91405E-04   -0.49791E-02  5048   0.699E-01    0.849E+00
DAV:  15    -0.122226369276E+04    0.25442E-02   -0.38318E-03  4816   0.755E-01    0.599E+00
DAV:  16    -0.122226155384E+04    0.21389E-02   -0.60950E-03  5120   0.373E-01    0.350E+00
DAV:  17    -0.122226055662E+04    0.99721E-03   -0.35576E-03  4704   0.599E-01    0.202E-01
DAV:  18    -0.122226078478E+04   -0.22816E-03   -0.15913E-03  4576   0.184E-01    0.468E-01
DAV:  19    -0.122226084695E+04   -0.62169E-04   -0.57956E-05  2088   0.116E-01
   1 F= -.12222608E+04 E0= -.12222608E+04  d E =-.248379E-23

  FREE ENERGIE OF THE ION-ELECTRON SYSTEM (eV)
  ---------------------------------------------------
  free  energy   TOTEN  =     -1222.26084695 eV

  energy  without entropy=    -1222.26084695  energy(sigma->0) =    -1222.26084695

 dipolmoment           0.000000      0.000000     -1.733254 electrons x Angstroem

 POSITION                                       TOTAL-FORCE (eV/Angst)
 -----------------------------------------------------------------------------------
      2.90494      4.87266     19.79464         0.022460      0.010464     -0.021316
      6.67768      4.46668     18.35651        -0.073905      0.069496      0.008497
      0.91834      4.05121      7.64473         0.041078     -0.106049     -0.057657
      5.51390      9.09464      7.98854         0.069854     -0.036634      0.041650
      2.05795      1.53775      7.64828         0.000782     -0.164529     -0.033753
      3.65377      3.61261      8.32086        -0.034803      0.145618     -0.018180
      7.91512      9.89054      8.81723         0.051528     -0.024879      0.106125
      7.26972      7.05346      8.77759        -0.043400      0.078961      0.113893
      6.07660      4.55988      9.12625        -0.141795     -0.148351      0.126285
      5.49356      1.79139      9.03310        -0.159563      0.144825      0.085572
      3.09711     10.23968      9.69666         0.133501      0.033798      0.057652
      1.56498      4.80065      9.86272         0.001492      0.073147      0.224120
      0.55714      2.02686      9.81143        -0.012633      0.045002      0.169198
      4.90310      8.27690     10.36011         0.007984      0.099014      0.138182
      3.04964      2.81352     10.48648         0.049648     -0.090928      0.021622
      5.84494     10.57450     10.58506         0.086134      0.152198      0.125507
      4.15162      4.97795     10.73112        -0.063033     -0.089172      0.081402
      6.26057      0.41053     11.16381        -0.846373      0.060309      1.850832
      7.29674      8.65774     11.19701         0.914548      0.786113      1.414469
      5.75511      2.98098     11.48298        -0.397349     -0.310401      0.142391
      2.16920      6.22080     11.89669         0.001903      0.815161      1.009366
      1.45160      0.77596     11.91118        -0.254670      0.793681      1.040407
      1.01923      3.52096     12.06244        -0.488543     -0.556080      0.727936
      3.08030      8.86969     12.22072        -0.350655     -0.589444      1.371438
      5.32180      9.63697     12.79247         0.568046     -0.098643      1.923978
      4.37727      1.26837     12.92319         0.012638      0.279004      0.837515
      3.53511      3.91371     13.01925         0.604549     -0.521689      2.234642
      4.70484      7.01310     13.09623         0.579056     -0.248412      1.767891
      7.98328      9.71976     13.50147         1.649482     -1.267773      2.700963
      6.82673      1.88625     13.52334         0.549221     -0.803124      1.649165
      6.00158      4.55400     13.62451         0.000632      0.905012      0.687523
      7.33797      6.98077     13.82935        -0.426946      0.172429      0.230806
      2.01152      2.31628     14.43465         0.153127     -0.216064      0.921939
      3.43230     10.36570     14.53863        -0.203272     -0.156560      0.465019
      2.60580      7.78992     14.56591        -0.184516      0.172346      0.387614
      1.71008      5.13731     14.63310         0.167639     -0.641661      0.086281
      4.62270      2.83939     15.14958         0.140321     -0.088548      0.170961
      5.18543      8.05825     15.38227         0.054852     -0.032011      0.006804
      4.18861      5.37913     15.42038        -0.105736     -0.094323      0.210845
      6.33613      0.76005     15.89529         0.076097      0.229320      0.220712
      6.74857      6.09096     16.03736        -0.053102      0.003897      0.193391
      7.28523      2.95438     16.04111         0.296622      0.002652      0.150618
      7.71676      8.32940     16.25165        -0.037988     -0.110925      0.077962
      2.50462      3.77847     16.77495        -0.019336      0.001182      0.009058
      1.55692      1.10116     16.75662        -0.118445      0.129664      0.008352
      2.11402      6.37290     16.94300        -0.055148     -0.092593      0.131073
      5.47353      9.34473     17.87098        -0.089023      0.174975      0.088868
      5.00863      4.01911     17.60834        -0.008249     -0.004754      0.049918
      4.68973      6.69604     17.68927        -0.137474     -0.091272      0.065295
      4.43811      1.26488     17.49256        -0.170416      0.003909      0.049937
      6.79536      2.15286     18.29336         0.055759     -0.049287      0.021959
      7.65386      4.48944     18.46333         0.127895     -0.034506      0.003971
      7.19853      7.22105     18.52447        -0.000628     -0.032057      0.012277
      2.17016      2.00454     19.01542        -0.037691      0.003876      0.006175
      2.76123      5.45813     19.04885        -0.063143     -0.034239      0.045461
      7.59629      5.33745      8.75726        -0.044002      0.027830     -0.145935
      6.70200      0.46966      9.42132         0.030594     -0.005315     -0.115516
      7.34842      1.97037     11.72289         0.239710      0.703786     -1.648153
      5.17814      2.89192     13.26349        -0.379704      0.223693     -1.663199
      4.11204      8.71183     13.88968         0.282711      0.206697     -1.298487
      2.94663      3.82038     14.82820         0.657851      0.025395     -0.901446
      3.66585      5.26129     17.26531         0.057068      0.151161     -0.194230
      8.46929      6.05998     18.40008         0.046781      0.148693     -0.160757
      4.24847      6.77128     11.21687         0.098908      0.350122     -0.902965
      8.56096      7.90577     12.46895         0.139822      0.000587     -2.007110
      7.96429      9.89727     15.37333        -0.122750     -0.014146     -0.148358
      2.88339      0.35149     18.00934         0.090725     -0.113390     -0.007457
      1.88085      2.87412      8.67634         0.060374      0.010281     -0.004713
      6.59514      8.71433      9.25118        -0.208545     -0.100934     -0.282150
      4.88447      3.34686      9.69831         0.126641      0.030133     -0.260397
      4.09327     10.03405     11.16750         0.256574     -0.575030     -3.017779
      2.42124      4.47200     11.54816         0.049523     -0.279857     -1.559298
      7.01579     10.48860     12.26672        -2.155485      0.009625     -5.774589
      5.62644      6.09516     14.39852        -0.537059     -0.844470     -0.679704
      0.70707      1.20769     14.93773        -0.317667      1.328381     -3.000536
      8.59685      6.74734     15.22824        -0.207955      0.196254     -0.133577
      5.49444      2.47046     16.76969        -0.195597     -0.128717     -0.193253
      5.98953      7.79437     17.16836         0.321574     -0.064595     -0.116451
      1.18223      2.72297     17.73145        -0.129107      0.062673      0.073452
 -----------------------------------------------------------------------------------
    total drift:                                0.005116      0.005649     -0.242728
```

For H₂O alone:

```
  FREE ENERGIE OF THE ION-ELECTRON SYSTEM (eV)
  ---------------------------------------------------
  free  energy   TOTEN  =       -15.06444121 eV

  energy  without entropy=      -15.06444121  energy(sigma->0) =      -15.06444121
```

So E = −1222.2608 − (−1205.7018) − (−15.0644) = −1.495 eV, against PET-MAD's −1.581. The largest force on the molecule's atoms is 0.10 eV/Å.

With NH₃:

```
       N       E                     dE             d eps       ncg     rms          rms(c)
DAV:   1    -0.122762385864E+04   -0.12276E+04   -0.19094E+01  4664   0.254E+01    0.124E+02
DAV:   2    -0.122752403561E+04    0.99823E-01   -0.26302E+00  5248   0.204E+01    0.838E+01
DAV:   3    -0.122808329930E+04   -0.55926E+00   -0.22340E+00  5176   0.150E+01    0.120E+01
DAV:   4    -0.122748836593E+04    0.59493E+00   -0.14495E+00  5208   0.102E+01    0.189E+00
DAV:   5    -0.122748898597E+04   -0.62004E-03   -0.23518E-01  4984   0.205E+00    0.167E+00
DAV:   6    -0.122749070373E+04   -0.17178E-02   -0.25270E-02  5256   0.848E-01    0.793E-01
DAV:   7    -0.122749131311E+04   -0.60938E-03   -0.47741E-03  4960   0.400E-01    0.516E-01
DAV:   8    -0.122749161908E+04   -0.30598E-03   -0.12162E-03  4504   0.369E-01    0.178E-01
DAV:   9    -0.122749173358E+04   -0.11450E-03   -0.29143E-04  2856   0.162E-01    0.929E-02
DAV:  10    -0.122749198724E+04   -0.25365E-03   -0.12740E-04  2456   0.103E-01    0.375E-02
DAV:  11    -0.122749214883E+04   -0.16159E-03   -0.93746E-05  2184   0.171E-01    0.206E-02
DAV:  12    -0.122749222017E+04   -0.71341E-04   -0.42243E-05  2104   0.823E-02
   1 F= -.12274922E+04 E0= -.12274922E+04  d E =-.874030E-13

  FREE ENERGIE OF THE ION-ELECTRON SYSTEM (eV)
  ---------------------------------------------------
  free  energy   TOTEN  =     -1227.49222017 eV

  energy  without entropy=    -1227.49222017  energy(sigma->0) =    -1227.49222017

 dipolmoment           0.000000      0.000000     -1.692924 electrons x Angstroem

 POSITION                                       TOTAL-FORCE (eV/Angst)
 -----------------------------------------------------------------------------------
      3.12929      4.08808     19.51864        -0.010855     -0.062587     -0.002929
      4.28248      5.23876     19.65427         0.037966      0.039137     -0.017904
      2.69722      5.65185     19.71445        -0.036184      0.030118      0.007539
      3.36741      5.04368     19.25773         0.042185      0.026520     -0.055742
      0.91834      4.05121      7.64473         0.037987     -0.103244     -0.053284
      5.51390      9.09464      7.98854         0.066881     -0.040559      0.046200
      2.05795      1.53775      7.64828         0.001482     -0.157908     -0.029452
      3.65377      3.61261      8.32086        -0.040663      0.148903     -0.018600
      7.91512      9.89054      8.81723         0.042818     -0.034973      0.110830
      7.26972      7.05346      8.77759        -0.042818      0.069143      0.126582
      6.07660      4.55988      9.12625        -0.134527     -0.140418      0.131189
      5.49356      1.79139      9.03310        -0.163403      0.157086      0.089314
      3.09711     10.23968      9.69666         0.129054      0.023853      0.052305
      1.56498      4.80065      9.86272        -0.003737      0.094452      0.214159
      0.55714      2.02686      9.81143        -0.008252      0.055820      0.162898
      4.90310      8.27690     10.36011        -0.002672      0.040836      0.153488
      3.04964      2.81352     10.48648         0.046623     -0.073547      0.028653
      5.84494     10.57450     10.58506         0.066283      0.127905      0.095666
      4.15162      4.97795     10.73112        -0.045872     -0.042381      0.091334
      6.26057      0.41053     11.16381        -0.839465      0.049488      1.808457
      7.29674      8.65774     11.19701         0.932086      0.687572      1.428568
      5.75511      2.98098     11.48298        -0.427531     -0.246688      0.094899
      2.16920      6.22080     11.89669        -0.033191      0.957832      1.091406
      1.45160      0.77596     11.91118        -0.211597      0.700474      0.958053
      1.01923      3.52096     12.06244        -0.427324     -0.464876      0.673228
      3.08030      8.86969     12.22072        -0.379580     -0.723018      1.461026
      5.32180      9.63697     12.79247         0.538480     -0.180005      1.905195
      4.37727      1.26837     12.92319         0.003410      0.107456      0.705888
      3.53511      3.91371     13.01925         0.508830     -0.323352      2.025413
      4.70484      7.01310     13.09623         0.817991     -0.671431      1.833267
      7.98328      9.71976     13.50147         1.653788     -1.361099      2.822726
      6.82673      1.88625     13.52334         0.390169     -0.549858      1.324726
      6.00158      4.55400     13.62451         0.020304      1.442938      0.797129
      7.33797      6.98077     13.82935        -0.571206     -0.088816      0.921329
      2.01152      2.31628     14.43465        -0.000377     -0.215751      0.614346
      3.43230     10.36570     14.53863        -0.182063     -0.413676      0.369871
      2.60580      7.78992     14.56591         0.219598      0.368658      0.465067
      1.71008      5.13731     14.63310        -0.001910     -0.034218     -0.069265
      4.63239      2.87001     15.10927         0.097308     -0.076978      0.161305
      5.18297      8.08443     15.32207         0.029496     -0.052810     -0.050243
      4.18221      5.45238     15.39536        -0.146845     -0.171069      0.188864
      6.30700      0.79293     15.85818         0.060728      0.216296      0.220329
      6.76129      5.99983     16.12348         0.039652      0.085067      0.092378
      7.28604      3.01898     16.05884         0.237529      0.026582      0.148338
      7.60741      8.32857     16.23166        -0.013756     -0.169926      0.091708
      2.53801      3.77676     16.71006        -0.062963     -0.083491      0.053822
      1.50426      1.14633     16.73507        -0.072161      0.022284      0.063018
      1.94251      6.30766     16.99828        -0.070908     -0.094047      0.050907
      5.34103      9.47120     17.87464        -0.140335      0.287193      0.124577
      5.06596      4.11646     17.47966        -0.013712      0.029062      0.078961
      4.44400      6.85765     17.56587        -0.126097     -0.059595      0.057114
      4.43838      1.32934     17.48956        -0.129694      0.039742      0.019922
      6.76113      2.14240     18.29203         0.009140     -0.013500     -0.034493
      7.99282      4.44330     18.61240         0.004259     -0.174648     -0.027722
      6.88390      7.19801     18.47130        -0.025688     -0.064565     -0.087839
      2.17085      2.05414     19.03064        -0.030762     -0.058884      0.075281
      7.59629      5.33745      8.75726        -0.042062      0.015794     -0.156077
      6.70200      0.46966      9.42132         0.029896     -0.003888     -0.092297
      7.34842      1.97037     11.72289         0.204188      0.669414     -1.457969
      5.17814      2.89192     13.26349        -0.381673     -0.061757     -1.512913
      4.11204      8.71183     13.88968         0.138811      0.738105     -1.725415
      2.94663      3.82038     14.82820         0.560759     -0.726139     -0.670047
      3.59225      5.24541     17.24261         0.048247      0.175156     -0.129979
      7.64924      5.84388     17.71581        -0.090158      0.247432     -0.070186
      4.24847      6.77128     11.21687         0.087670      0.345386     -1.001289
      8.56096      7.90577     12.46895         0.173682      0.146045     -2.209275
      7.92033      9.92399     15.39100        -0.111644     -0.049408     -0.137477
      2.84492      0.50724     17.98891         0.021751     -0.130446      0.014294
      1.88085      2.87412      8.67634         0.056106      0.003675     -0.003256
      6.59514      8.71433      9.25118        -0.191941     -0.074055     -0.282305
      4.88447      3.34686      9.69831         0.148455     -0.005494     -0.249636
      4.09327     10.03405     11.16750         0.280001     -0.399385     -2.986391
      2.42124      4.47200     11.54816         0.044135     -0.508511     -1.488202
      7.01579     10.48860     12.26672        -2.114300      0.240408     -5.617897
      5.62644      6.09516     14.39852        -1.030778     -0.937063     -1.506273
      0.70707      1.20769     14.93773         0.319583      1.428305     -2.053160
      8.60974      6.75766     15.21252        -0.060912      0.129582      0.090598
      5.50244      2.52520     16.74907        -0.204188     -0.159600     -0.199968
      5.79502      7.94723     17.14502         0.295477     -0.237646     -0.022219
      1.11705      2.80891     17.80145         0.180997      0.267590     -0.122463
 -----------------------------------------------------------------------------------
    total drift:                                0.015920      0.028820      0.076194
```

For NH₃ alone:

```
  FREE ENERGIE OF THE ION-ELECTRON SYSTEM (eV)
  ---------------------------------------------------
  free  energy   TOTEN  =       -20.19720939 eV

  energy  without entropy=      -20.19720939  energy(sigma->0) =      -20.19720939
```

So E = −1227.4922 − (−1205.7018) − (−20.1972) = −1.593 eV, against PET-MAD's −1.538. The largest force on the molecule's atoms is 0.07 eV/Å.

With H₂O:

```
       N       E                     dE             d eps       ncg     rms          rms(c)
DAV:   1    -0.122216624904E+04   -0.12222E+04   -0.35273E-01  4968   0.541E+00    0.185E+00
DAV:   2    -0.122211039476E+04    0.55854E-01   -0.24054E-01  5152   0.391E+00    0.851E-01
DAV:   3    -0.122210208954E+04    0.83052E-02   -0.44216E-02  5184   0.102E+00    0.524E-01
DAV:   4    -0.122210196815E+04    0.12139E-03   -0.81041E-03  4976   0.413E-01    0.290E-01
DAV:   5    -0.122210131089E+04    0.65727E-03   -0.14216E-03  3984   0.294E-01    0.190E-01
DAV:   6    -0.122210101311E+04    0.29777E-03   -0.86882E-04  3376   0.263E-01    0.913E-02
DAV:   7    -0.122210119957E+04   -0.18646E-03   -0.20109E-03  4512   0.150E-01    0.109E-01
DAV:   8    -0.122210119895E+04    0.62150E-06   -0.10411E-04  2040   0.726E-02
   1 F= -.12221012E+04 E0= -.12221012E+04  d E =-.220682E-48

  FREE ENERGIE OF THE ION-ELECTRON SYSTEM (eV)
  ---------------------------------------------------
  free  energy   TOTEN  =     -1222.10119895 eV

  energy  without entropy=    -1222.10119895  energy(sigma->0) =    -1222.10119895

 dipolmoment           0.000000      0.000000     -1.458482 electrons x Angstroem

 POSITION                                       TOTAL-FORCE (eV/Angst)
 -----------------------------------------------------------------------------------
      3.77546      4.32320     19.47255         0.051302      0.005105      0.030749
      2.30150      4.81734     19.28299        -0.030585      0.013180      0.047643
      0.91834      4.05121      7.64473         0.038864     -0.101077     -0.057684
      5.51390      9.09464      7.98854         0.065548     -0.041056      0.043580
      2.05795      1.53775      7.64828         0.001054     -0.160899     -0.033192
      3.65377      3.61261      8.32086        -0.039729      0.148569     -0.019680
      7.91512      9.89054      8.81723         0.045488     -0.035745      0.105868
      7.26972      7.05346      8.77759        -0.041513      0.072366      0.118740
      6.07660      4.55988      9.12625        -0.136581     -0.138402      0.128463
      5.49356      1.79139      9.03310        -0.164159      0.154735      0.087062
      3.09711     10.23968      9.69666         0.129476      0.022277      0.049783
      1.56498      4.80065      9.86272        -0.002521      0.094115      0.213107
      0.55714      2.02686      9.81143        -0.005966      0.053166      0.160758
      4.90310      8.27690     10.36011        -0.003095      0.043307      0.151076
      3.04964      2.81352     10.48648         0.048080     -0.075984      0.027214
      5.84494     10.57450     10.58506         0.063553      0.125392      0.092910
      4.15162      4.97795     10.73112        -0.047526     -0.043206      0.090120
      6.26057      0.41053     11.16381        -0.836045      0.050398      1.808574
      7.29674      8.65774     11.19701         0.932089      0.693066      1.427393
      5.75511      2.98098     11.48298        -0.424500     -0.252475      0.103222
      2.16920      6.22080     11.89669        -0.027513      0.949858      1.079878
      1.45160      0.77596     11.91118        -0.215318      0.705471      0.965809
      1.01923      3.52096     12.06244        -0.433484     -0.476698      0.680337
      3.08030      8.86969     12.22072        -0.376656     -0.712852      1.452139
      5.32180      9.63697     12.79247         0.535843     -0.166581      1.891176
      4.37727      1.26837     12.92319         0.003659      0.131530      0.723833
      3.53511      3.91371     13.01925         0.526792     -0.352696      2.045560
      4.70484      7.01310     13.09623         0.818441     -0.722487      1.812111
      7.98328      9.71976     13.50147         1.648391     -1.332799      2.834515
      6.82673      1.88625     13.52334         0.403514     -0.571252      1.370365
      6.00158      4.55400     13.62451         0.012499      1.382091      0.785607
      7.33797      6.98077     13.82935        -0.571376     -0.149229      0.958519
      2.01152      2.31628     14.43465        -0.009192     -0.245674      0.637317
      3.43230     10.36570     14.53863        -0.195312     -0.360761      0.384323
      2.60580      7.78992     14.56591         0.217287      0.347970      0.478723
      1.71008      5.13731     14.63310        -0.004443     -0.037688     -0.069439
      4.63344      2.86661     15.11246         0.097106     -0.044170      0.152747
      5.19061      8.07662     15.31413         0.028328     -0.042547     -0.035422
      4.17915      5.44139     15.39297        -0.114726     -0.152136      0.159516
      6.30996      0.79387     15.86559         0.078126      0.217636      0.206102
      6.76428      5.99260     16.12728         0.004153      0.065520      0.102562
      7.28439      3.02026     16.06376         0.244729      0.009650      0.123697
      7.61681      8.32265     16.22891        -0.061791     -0.166831      0.088775
      2.53681      3.77134     16.70954        -0.057777     -0.072331      0.016590
      1.51058      1.14335     16.73691        -0.098458      0.016731      0.003552
      1.94247      6.29526     16.99985        -0.071780     -0.077435      0.047269
      5.33181      9.46305     17.87281        -0.108650      0.246384      0.080574
      5.04711      4.11181     17.50403        -0.011113      0.071279      0.059809
      4.44533      6.85037     17.54906        -0.127444     -0.048182      0.080640
      4.43945      1.33129     17.49359        -0.132071      0.030700      0.006511
      6.76216      2.16426     18.29892         0.007038      0.000077     -0.062543
      8.03654      4.44975     18.64265        -0.055895     -0.121403     -0.073316
      6.88458      7.20156     18.46614        -0.019798     -0.058751     -0.075977
      2.16403      2.03280     19.02838        -0.060181     -0.039069      0.003214
      3.24596      5.06042     19.14217         0.043350     -0.001064     -0.098804
      7.59629      5.33745      8.75726        -0.040960      0.015237     -0.154082
      6.70200      0.46966      9.42132         0.030262     -0.006232     -0.087473
      7.34842      1.97037     11.72289         0.208321      0.668142     -1.477193
      5.17814      2.89192     13.26349        -0.378564     -0.045656     -1.547062
      4.11204      8.71183     13.88968         0.174697      0.689228     -1.691304
      2.94663      3.82038     14.82820         0.518949     -0.658914     -0.698117
      3.59624      5.25864     17.22611         0.034329      0.126392     -0.118489
      7.64744      5.84067     17.72841        -0.052290      0.225265     -0.052240
      4.24847      6.77128     11.21687         0.087294      0.347871     -0.995630
      8.56096      7.90577     12.46895         0.166545      0.135557     -2.184962
      7.92485      9.92144     15.39477        -0.100640     -0.031859     -0.141214
      2.85073      0.49140     18.00117         0.055050     -0.117046      0.046611
      1.88085      2.87412      8.67634         0.056301      0.001433     -0.004279
      6.59514      8.71433      9.25118        -0.200862     -0.066945     -0.295259
      4.88447      3.34686      9.69831         0.143249     -0.005287     -0.256630
      4.09327     10.03405     11.16750         0.284605     -0.407276     -2.991470
      2.42124      4.47200     11.54816         0.042014     -0.485819     -1.491808
      7.01579     10.48860     12.26672        -2.111083      0.205261     -5.607517
      5.62644      6.09516     14.39852        -0.949534     -0.800829     -1.506362
      0.70707      1.20769     14.93773         0.250930      1.390657     -2.125534
      8.61009      6.75824     15.21672        -0.095423      0.133728      0.065613
      5.49785      2.53002     16.75200        -0.186762     -0.214581     -0.087645
      5.79435      7.93811     17.14809         0.293810     -0.159147     -0.013531
      1.12728      2.79212     17.79389         0.210249      0.211728      0.023600
 -----------------------------------------------------------------------------------
    total drift:                                0.005679      0.007343     -0.020244
```

So E = −1222.1012 − (−1205.7018) − (−15.0644) = −1.335 eV, against PET-MAD's −1.300. The largest force on the molecule's atoms is 0.11 eV/Å.

With CO₂:

```
       N       E                     dE             d eps       ncg     rms          rms(c)
DAV:   1    -0.123256234424E+04   -0.12326E+04   -0.21263E+01  4736   0.314E+01    0.124E+02
DAV:   2    -0.123153613509E+04    0.10262E+01   -0.51004E+00  5232   0.272E+01    0.812E+01
DAV:   3    -0.123204648369E+04   -0.51035E+00   -0.24693E+00  5064   0.148E+01    0.531E+00
DAV:   4    -0.123147472541E+04    0.57176E+00   -0.15204E+00  5160   0.953E+00    0.286E+00
DAV:   5    -0.123147287185E+04    0.18536E-02   -0.30793E-01  5272   0.298E+00    0.275E+00
DAV:   6    -0.123146960121E+04    0.32706E-02   -0.51937E-02  5280   0.868E-01    0.157E+00
DAV:   7    -0.123146984685E+04   -0.24564E-03   -0.66381E-03  5224   0.839E-01    0.602E-01
DAV:   8    -0.123147066372E+04   -0.81687E-03   -0.48106E-03  5144   0.497E-01    0.218E-01
DAV:   9    -0.123147105849E+04   -0.39477E-03   -0.12216E-03  4288   0.152E-01    0.138E-01
DAV:  10    -0.123147134220E+04   -0.28371E-03   -0.81340E-05  2224   0.850E-02    0.102E-01
DAV:  11    -0.123147190346E+04   -0.56126E-03   -0.25855E-04  2768   0.127E-01    0.569E-02
DAV:  12    -0.123147209851E+04   -0.19504E-03   -0.12911E-04  2296   0.113E-01    0.357E-02
DAV:  13    -0.123147217642E+04   -0.77913E-04   -0.53932E-05  2080   0.781E-02
   1 F= -.12314722E+04 E0= -.12314722E+04  d E =-.357342E-60

  FREE ENERGIE OF THE ION-ELECTRON SYSTEM (eV)
  ---------------------------------------------------
  free  energy   TOTEN  =     -1231.47217642 eV

  energy  without entropy=    -1231.47217642  energy(sigma->0) =    -1231.47217642

 dipolmoment           0.000000      0.000000     -1.462564 electrons x Angstroem

 POSITION                                       TOTAL-FORCE (eV/Angst)
 -----------------------------------------------------------------------------------
      3.79954      4.32012     20.02417        -0.054145     -0.005988     -0.193175
      0.91834      4.05121      7.64473         0.041023     -0.107695     -0.062760
      5.51390      9.09464      7.98854         0.063852     -0.039380      0.041024
      2.05795      1.53775      7.64828         0.000722     -0.156438     -0.034877
      3.65377      3.61261      8.32086        -0.042091      0.146629     -0.025648
      7.91512      9.89054      8.81723         0.041902     -0.037188      0.099846
      7.26972      7.05346      8.77759        -0.041685      0.069669      0.115360
      6.07660      4.55988      9.12625        -0.139109     -0.142982      0.123935
      5.49356      1.79139      9.03310        -0.167096      0.163215      0.080453
      3.09711     10.23968      9.69666         0.135701      0.021415      0.051300
      1.56498      4.80065      9.86272        -0.001822      0.094500      0.205973
      0.55714      2.02686      9.81143        -0.001531      0.057429      0.151536
      4.90310      8.27690     10.36011        -0.007690      0.030119      0.155232
      3.04964      2.81352     10.48648         0.045977     -0.070496      0.022341
      5.84494     10.57450     10.58506         0.055720      0.122102      0.089709
      4.15162      4.97795     10.73112        -0.044675     -0.031651      0.088318
      6.26057      0.41053     11.16381        -0.838630      0.047150      1.797289
      7.29674      8.65774     11.19701         0.931770      0.675495      1.426594
      5.75511      2.98098     11.48298        -0.432661     -0.238204      0.081866
      2.16920      6.22080     11.89669        -0.032138      0.977337      1.092239
      1.45160      0.77596     11.91118        -0.201783      0.686602      0.944617
      1.01923      3.52096     12.06244        -0.420670     -0.456053      0.663589
      3.08030      8.86969     12.22072        -0.377668     -0.738107      1.459328
      5.32180      9.63697     12.79247         0.528567     -0.206408      1.928399
      4.37727      1.26837     12.92319        -0.002242      0.099058      0.700596
      3.53511      3.91371     13.01925         0.497578     -0.308781      1.979445
      4.70484      7.01310     13.09623         0.855805     -0.738345      1.850129
      7.98328      9.71976     13.50147         1.628497     -1.356376      2.852596
      6.82673      1.88625     13.52334         0.366179     -0.506972      1.249637
      6.00158      4.55400     13.62451         0.000041      1.480164      0.813020
      7.33797      6.98077     13.82935        -0.622100     -0.146797      0.932402
      2.01152      2.31628     14.43465         0.003789     -0.171382      0.621529
      3.43230     10.36570     14.53863        -0.155133     -0.460300      0.357273
      2.60580      7.78992     14.56591         0.130975      0.292999      0.507719
      1.71008      5.13731     14.63310        -0.065363      0.115920      0.002216
      4.62841      2.87707     15.10962         0.122693     -0.087963      0.200450
      5.17448      8.06229     15.32519         0.027924     -0.040593     -0.016988
      4.17225      5.44287     15.38184        -0.141456     -0.174932      0.185746
      6.29442      0.79555     15.84375         0.074531      0.213861      0.249320
      6.76516      5.99552     16.13516         0.019080      0.083862      0.145518
      7.26708      3.01812     16.05991         0.197751      0.018759      0.155793
      7.60318      8.31983     16.22800        -0.061139     -0.148477      0.103664
      2.52597      3.79145     16.71592        -0.108238     -0.145766      0.092128
      1.49073      1.14981     16.73014        -0.065010      0.031288      0.108905
      1.96386      6.30673     17.00176        -0.056689     -0.111571      0.134555
      5.29782      9.45524     17.85835        -0.121336      0.258858      0.123074
      4.99525      4.08583     17.51306        -0.022846      0.085696      0.147947
      4.44781      6.81438     17.58543        -0.171581     -0.099569      0.077040
      4.41055      1.29469     17.45295        -0.131832      0.032609      0.052755
      6.73538      2.12576     18.28287         0.026993     -0.017959      0.000693
      7.94002      4.43268     18.59467         0.038291     -0.149568      0.032500
      6.88799      7.22474     18.47395         0.030900     -0.061764     -0.042356
      2.13972      2.04081     19.02614         0.007646     -0.065310      0.100764
      3.27577      5.07224     19.29169        -0.077073      0.121350     -0.073678
      4.29707      3.60799     20.77151         0.136491     -0.118446      0.174567
      7.59629      5.33745      8.75726        -0.040652      0.014601     -0.153164
      6.70200      0.46966      9.42132         0.029398     -0.002412     -0.082421
      7.34842      1.97037     11.72289         0.195993      0.663404     -1.421141
      5.17814      2.89192     13.26349        -0.378065     -0.105317     -1.458819
      4.11204      8.71183     13.88968         0.107284      0.785279     -1.706003
      2.94663      3.82038     14.82820         0.483488     -0.863492     -0.802912
      3.59921      5.24962     17.16391         0.073290      0.197140     -0.190540
      7.67602      5.87152     17.74367        -0.090186      0.245504     -0.106573
      4.24847      6.77128     11.21687         0.079990      0.344313     -1.025262
      8.56096      7.90577     12.46895         0.177224      0.163262     -2.214276
      7.90379      9.92430     15.39991        -0.089535     -0.059816     -0.168904
      2.81352      0.49514     18.00831         0.051926     -0.127538     -0.008229
      1.88085      2.87412      8.67634         0.055417     -0.003369     -0.009782
      6.59514      8.71433      9.25118        -0.198653     -0.064350     -0.304115
      4.88447      3.34686      9.69831         0.147101     -0.013580     -0.261181
      4.09327     10.03405     11.16750         0.269182     -0.364066     -2.990933
      2.42124      4.47200     11.54816         0.044781     -0.540653     -1.478499
      7.01579     10.48860     12.26672        -2.060326      0.264614     -5.568738
      5.62644      6.09516     14.39852        -0.699851     -0.789187     -1.638060
      0.70707      1.20769     14.93773         0.229171      1.434932     -1.999995
      8.60662      6.76022     15.21588        -0.090048      0.114934     -0.037317
      5.48442      2.50915     16.75894        -0.166957     -0.228947     -0.250237
      5.77937      7.92763     17.15599         0.340397     -0.130195     -0.078569
      1.09545      2.81303     17.80470         0.124665      0.280314     -0.165777
 -----------------------------------------------------------------------------------
    total drift:                                0.012277     -0.011609     -0.097253
```

For CO₂ alone:

```
  FREE ENERGIE OF THE ION-ELECTRON SYSTEM (eV)
  ---------------------------------------------------
  free  energy   TOTEN  =       -25.19075556 eV

  energy  without entropy=      -25.19075556  energy(sigma->0) =      -25.19075556
```

So E = −1231.4722 − (−1205.7018) − (−25.1908) = −0.580 eV, against PET-MAD's −0.746. The largest force on the molecule's atoms is 0.25 eV/Å.

### Result

| Molecule | PET-MAD (eV) | DFT at that geometry, where checked (eV) | Closest contacts (Å) |
| --- | --- | --- | --- |
| H₂O, split | −1.58 | −1.49 | H–O 0.98, O–Al 1.80 |
| NH₃ | −1.54 | −1.59 | N–Al 2.04, H–O 2.30 |
| H₂O | −1.30 | −1.33 | H–O 1.71, O–Al 1.96 |
| CO₂ | −0.75 | −0.58 | O–Al 2.16, C–O 2.79 |
| CO | −0.59 |  | C–Al 2.18, O–O 3.17 |

DFT differs from PET-MAD by +0.09, −0.06, −0.03 and +0.17 eV. The largest in size, 0.17 eV, is taken as PET-MAD's error bar for the molecules that were checked.

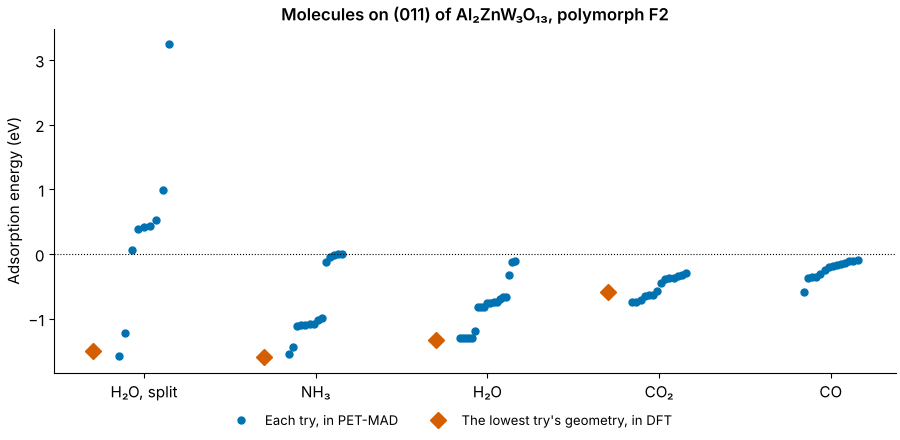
The adsorption energy at the end of each try that counts. Below zero the molecule is bound.

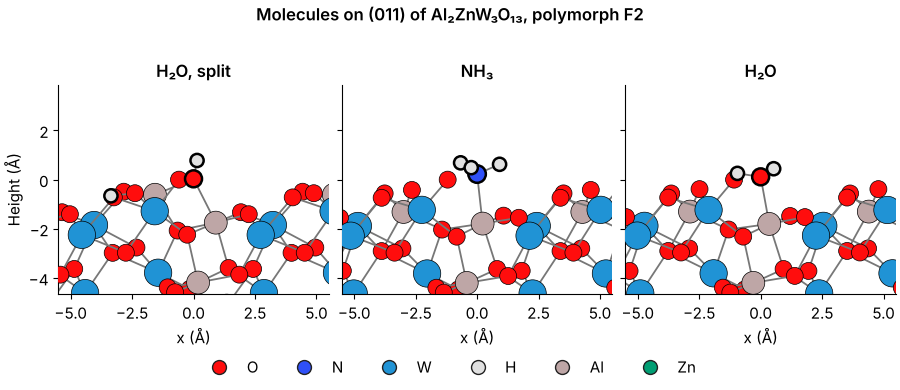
The geometries of the most strongly bound molecules in PET-MAD, seen along y, with a slice of the slab 7.2 Å deep. The molecule's atoms have heavy outlines and are drawn in front, and heights are from the face's outermost atom, which can lie outside the slice.

### Limits

These are static energies at 0 K for one molecule in each cell, with no zero-point energy or entropy. No barrier to splitting was calculated, and a search from random starts can miss the lowest site. Molecules with a spin, such as O₂, were left out, as PET-MAD has none. CO₂ was only started straight, and its lowest try stayed nearly so. Bent and bonded to the face, it might bind far more strongly. Under H₂O, split, an atom of the face moves 1.0 Å. Spin–orbit coupling is left out, though it is strong in W.

